# Simulated properties of Sr2CdSi6Pb3O18, polymorph F2

The nominal charges in Sr2CdSi6Pb3O18 are Sr +2, Cd +2, Si +4, Pb +2 and O -2. A structure search gave the polymorphs and their orderings their names. “The learned potential” is the interatomic potential of that search. Our DFT code, like VASP, is a plane-wave DFT code. These logs supplement a report on the compound, whose other calculations supply the inputs that aren't derived here.

F2-1, one ordering of polymorph F2, as relaxed in r²SCAN+rVV10 with no U, in fractional coordinates:
P1; a 6.893, b 6.916, c 9.613, α 82.4, β 69.4, γ 75.5
Sr 0.943 0.244 0.908
Sr 0.433 0.744 0.915
Cd 0.283 0.946 0.582
Si 0.577 0.840 0.215
Si 0.940 0.763 0.933
Si 0.710 0.063 0.627
Si 0.932 0.505 0.205
Si 0.458 0.257 0.910
Si 0.367 0.404 0.629
Pb 0.457 0.387 0.268
Pb 0.944 0.611 0.575
Pb 0.097 0.054 0.260
O 0.428 0.020 0.321
O 0.423 0.731 0.175
O 0.842 0.333 0.165
O 0.057 0.615 0.047
O 0.107 0.891 0.833
O 0.741 0.915 0.054
O 0.577 0.893 0.651
O 0.958 0.973 0.539
O 0.302 0.618 0.548
O 0.083 0.400 0.301
O 0.736 0.684 0.295
O 0.608 0.270 0.544
O 0.292 0.118 0.987
O 0.685 0.134 0.792
O 0.853 0.637 0.846
O 0.190 0.278 0.645
O 0.371 0.435 0.796
O 0.529 0.370 0.012
Sr has 8 O at 2.44–2.91 Å; Cd has 6 O at 2.27–2.39 Å; Si has 4 O at 1.59–1.68 Å; Pb has 5 or 6 O at 2.35–2.72 Å.
By those neighbours, the Sr polyhedra share edges with one another and form chains; no two Cd share an anion; the Si polyhedra share corners with one another and form isolated groups; the Pb polyhedra share corners and edges with one another and form sheets. All the bonds between cations and anions together form a three-dimensional network.

A calculation below may use another cell or other axes, or relax the structure again.

## Charges and bonding of Sr2CdSi6Pb3O18 in polymorph F2

Values are for ordering F2-1 (P1) alone. It stands for 99% of this polymorph's weight at 300 K, which includes any orderings that have no DFT of their own.

Bader's analysis divides space at the surfaces across which the electron density has no gradient, so that each nucleus has a basin. The basins were found in the density of all electrons, rebuilt from the projector-augmented waves, with the weights of Yu and Trinkle in critic2. The smooth valence density was then added up in them, since a grid can't resolve the cusps at the nuclei.

The cell has 30 atoms, and these vectors in Å, which fix the axes x, y and z and all fractional coordinates: a₁ = (6.8925, -0.0070, -0.0127); a₂ = (1.7396, 6.6934, -0.0061); a₃ = (3.3983, 0.4464, 8.9815). The density is that of r²SCAN+rVV10 in VASP at 600 eV, on a 3×3×2 mesh of k-points, and is tabulated on a grid of 100×100×144 points.

```
       N       E                     dE             d eps       ncg     rms          rms(c)
DAV:   1    -0.462749931024E+03   -0.46275E+03   -0.97007E+00  4312   0.260E+01    0.155E+01
DAV:   2    -0.462513856998E+03    0.23607E+00   -0.12373E+00  4848   0.975E+00    0.102E+01
DAV:   3    -0.462501521297E+03    0.12336E-01   -0.52124E-01  4880   0.639E+00    0.140E+00
DAV:   4    -0.462478650965E+03    0.22870E-01   -0.17134E-01  4640   0.364E+00    0.988E-01
DAV:   5    -0.462480430837E+03   -0.17799E-02   -0.55768E-02  4912   0.115E+00    0.338E-01
DAV:   6    -0.462479084331E+03    0.13465E-02   -0.86454E-03  4968   0.795E-01    0.366E-01
DAV:   7    -0.462479097272E+03   -0.12941E-04   -0.29178E-03  4792   0.283E-01    0.113E-01
DAV:   8    -0.462478902738E+03    0.19453E-03   -0.36681E-04  4480   0.209E-01    0.639E-02
DAV:   9    -0.462478912494E+03   -0.97564E-05   -0.58494E-04  4680   0.121E-01    0.526E-02
DAV:  10    -0.462478906023E+03    0.64709E-05   -0.27180E-05  2576   0.573E-02
   1 F= -.46247891E+03 E0= -.46247891E+03  d E =-.376315E-73
```

This is critic2's table, with the atoms in order of atomic number. Volumes are in bohr³, each of 0.14818 Å³. The last column has the valence electrons in each basin, and the columns cp, ncp and mult, which label the sites, aren't used. Nor are Pop and Lap, the sums of the whole density and its Laplacian, which the cusps spoil.

```
* Integrated atomic properties
# Integrable properties 1 to 4
# Id   cp   ncp   Name  Z   mult     Volume            Pop             Lap          electrons
  1    1    1      O    8   --   1.06181668E+02  9.55110209E+00  9.42532952E-01  7.48966911E+00
  2    2    2      O    8   --   1.02859185E+02  9.53927620E+00 -2.00970152E+00  7.53743231E+00
  3    3    3      O    8   --   9.99175588E+01  9.54070323E+00  1.08333928E+00  7.53745032E+00
  4    4    4      O    8   --   1.00741322E+02  9.63324703E+00  2.16560996E-02  7.65235678E+00
  5    5    5      O    8   --   9.91734302E+01  9.61080297E+00 -1.11557926E-01  7.55168322E+00
  6    6    6      O    8   --   1.03573673E+02  9.65702775E+00 -1.21404092E-01  7.65084818E+00
  7    7    7      O    8   --   1.08232224E+02  9.52274281E+00  2.45335900E+00  7.53108586E+00
  8    8    8      O    8   --   1.04369992E+02  9.47891573E+00  2.93385595E+00  7.49361291E+00
  9    9    9      O    8   --   1.04206285E+02  9.54566356E+00 -2.09279113E+00  7.48427873E+00
  10   10   10     O    8   --   1.09762235E+02  9.50988666E+00 -1.86974909E+00  7.50361986E+00
  11   11   11     O    8   --   1.14540225E+02  9.63023221E+00 -1.32796126E-01  7.64783472E+00
  12   12   12     O    8   --   1.13546166E+02  9.68964180E+00 -6.22491715E-01  7.64767461E+00
  13   13   13     O    8   --   1.06772078E+02  9.63968672E+00 -4.86073964E-01  7.56565715E+00
  14   14   14     O    8   --   1.00244239E+02  9.64587141E+00 -5.15887716E-01  7.65496077E+00
  15   15   15     O    8   --   1.08012649E+02  9.57464570E+00  1.49643116E+00  7.55647328E+00
  16   16   16     O    8   --   1.04067010E+02  9.62994354E+00 -4.38394592E-01  7.53058797E+00
  17   17   17     O    8   --   1.00961519E+02  9.64418961E+00  7.91408869E-01  7.65765465E+00
  18   18   18     O    8   --   1.00638160E+02  9.60061782E+00 -5.52382842E-01  7.54248802E+00
  19   19   19     Si   14  --   2.02462334E+01  1.10234970E+01  6.04615012E-01  7.98339356E-01
  20   20   20     Si   14  --   2.05913854E+01  1.07325651E+01  2.47667516E-01  8.06063944E-01
  21   21   21     Si   14  --   2.03861387E+01  1.06638491E+01  7.19702957E-01  7.96365719E-01
  22   22   22     Si   14  --   2.00242341E+01  1.04589746E+01  1.58226949E-01  7.95504992E-01
  23   23   23     Si   14  --   2.03140992E+01  1.08748448E+01  1.04146211E-01  8.02750600E-01
  24   24   24     Si   14  --   2.01841212E+01  1.04830745E+01 -4.05522690E-01  8.00274197E-01
  25   25   25     Sr   38  --   1.10264466E+02  3.49547777E+01 -3.26493513E-01  8.33737397E+00
  26   26   26     Sr   38  --   1.10872747E+02  3.49212114E+01  2.04944337E+00  8.33289067E+00
  27   27   27     Cd   48  --   1.00366206E+02  4.52431649E+01 -7.69300440E+00  1.06028533E+01
  28   28   28     Pb   82  --   1.38825616E+02  7.46087221E+01  1.34834772E+00  1.45357632E+01
  29   29   29     Pb   82  --   1.66147708E+02  7.88557291E+01  2.46069985E+00  1.45782520E+01
  30   30   30     Pb   82  --   1.62905138E+02  7.45845027E+01 -3.71815763E-02  1.45781988E+01
------------------------------------------------------------------------------------------------
  Sum                            2.79892771E+03  5.80049110E+02  2.55638566E-12  2.11999999E+02
```

critic2 took 5.6 s, reading the grids included, with 16 threads (AMD EPYC).

The basins hold 212.001 of the cell's 212 valence electrons, and fill 414.76 of its 414.76 Å³. An atom's charge is the valence count that the calculation gives it, less the electrons N in its basin. Its radius is that of a sphere of the basin's volume.

| Site | Atoms | Fractional position | Valence | N | Charge (e) | Volume (Å³) | Radius (Å) |
| --- | --- | --- | --- | --- | --- | --- | --- |
| Sr1 | 1 | 0.943 0.244 0.908 | 10 | 8.337 | +1.663 | 16.34 | 1.57 |
| Sr2 | 1 | 0.433 0.744 0.915 | 10 | 8.333 | +1.667 | 16.43 | 1.58 |
| Cd | 1 | 0.283 0.947 0.582 | 12 | 10.603 | +1.397 | 14.87 | 1.53 |
| Si1 | 1 | 0.577 0.840 0.215 | 4 | 0.798 | +3.202 | 3.00 | 0.89 |
| Si2 | 1 | 0.940 0.763 0.933 | 4 | 0.806 | +3.194 | 3.05 | 0.90 |
| Si3 | 1 | 0.710 0.063 0.627 | 4 | 0.796 | +3.204 | 3.02 | 0.90 |
| Si4 | 1 | 0.932 0.505 0.205 | 4 | 0.795 | +3.204 | 2.97 | 0.89 |
| Si5 | 1 | 0.458 0.257 0.910 | 4 | 0.803 | +3.197 | 3.01 | 0.90 |
| Si6 | 1 | 0.367 0.404 0.629 | 4 | 0.800 | +3.200 | 2.99 | 0.89 |
| Pb1 | 1 | 0.457 0.387 0.268 | 16 | 14.536 | +1.464 | 20.57 | 1.70 |
| Pb2 | 1 | 0.944 0.611 0.575 | 16 | 14.578 | +1.422 | 24.62 | 1.80 |
| Pb3 | 1 | 0.097 0.054 0.260 | 16 | 14.578 | +1.422 | 24.14 | 1.79 |
| O1 | 1 | 0.428 0.020 0.321 | 6 | 7.490 | -1.490 | 15.73 | 1.55 |
| O2 | 1 | 0.423 0.731 0.175 | 6 | 7.537 | -1.537 | 15.24 | 1.54 |
| O3 | 1 | 0.842 0.333 0.165 | 6 | 7.537 | -1.537 | 14.81 | 1.52 |
| O4 | 1 | 0.057 0.615 0.047 | 6 | 7.652 | -1.652 | 14.93 | 1.53 |
| O5 | 1 | 0.107 0.891 0.833 | 6 | 7.552 | -1.552 | 14.70 | 1.52 |
| O6 | 1 | 0.741 0.915 0.054 | 6 | 7.651 | -1.651 | 15.35 | 1.54 |
| O7 | 1 | 0.577 0.893 0.651 | 6 | 7.531 | -1.531 | 16.04 | 1.56 |
| O8 | 1 | 0.958 0.973 0.539 | 6 | 7.494 | -1.494 | 15.47 | 1.55 |
| O9 | 1 | 0.302 0.618 0.548 | 6 | 7.484 | -1.484 | 15.44 | 1.54 |
| O10 | 1 | 0.083 0.400 0.301 | 6 | 7.504 | -1.504 | 16.27 | 1.57 |
| O11 | 1 | 0.736 0.684 0.295 | 6 | 7.648 | -1.648 | 16.97 | 1.59 |
| O12 | 1 | 0.608 0.270 0.544 | 6 | 7.648 | -1.648 | 16.83 | 1.59 |
| O13 | 1 | 0.292 0.118 0.987 | 6 | 7.566 | -1.566 | 15.82 | 1.56 |
| O14 | 1 | 0.685 0.134 0.792 | 6 | 7.655 | -1.655 | 14.85 | 1.52 |
| O15 | 1 | 0.853 0.637 0.846 | 6 | 7.556 | -1.556 | 16.01 | 1.56 |
| O16 | 1 | 0.190 0.278 0.645 | 6 | 7.531 | -1.531 | 15.42 | 1.54 |
| O17 | 1 | 0.371 0.435 0.796 | 6 | 7.658 | -1.658 | 14.96 | 1.53 |
| O18 | 1 | 0.529 0.370 0.012 | 6 | 7.543 | -1.543 | 14.91 | 1.53 |

For an error bar the charges were found again in r²SCAN with lighter settings: 500 eV, a 2×2×1 mesh, a grid of 90×90×120 points and no rVV10.

```
* Integrated atomic properties
# Integrable properties 1 to 4
# Id   cp   ncp   Name  Z   mult     Volume            Pop             Lap          electrons
  1    1    1      O    8   --   1.06216882E+02  9.45096880E+00  4.24890093E+00  7.48953101E+00
  2    2    2      O    8   --   1.02975131E+02  9.71511788E+00  1.22136220E+01  7.53829730E+00
  3    3    3      O    8   --   9.99831573E+01  9.59310844E+00 -1.45919231E+00  7.53726614E+00
  4    4    4      O    8   --   1.00595260E+02  9.62048355E+00  3.04914767E+01  7.64937180E+00
  5    5    5      O    8   --   9.91351045E+01  9.59027487E+00 -2.28644914E+00  7.54922428E+00
  6    6    6      O    8   --   1.03477893E+02  9.61063781E+00 -1.40918452E+00  7.64917873E+00
  7    7    7      O    8   --   1.08376487E+02  9.55855063E+00  1.04812632E+02  7.53109040E+00
  8    8    8      O    8   --   1.04239161E+02  9.45605226E+00 -3.10391517E+02  7.49173392E+00
  9    9    9      O    8   --   1.04299602E+02  9.47528404E+00 -9.66702566E+01  7.48279716E+00
  10   10   10     O    8   --   1.09729420E+02  9.52242359E+00 -4.24757556E+01  7.50349353E+00
  11   11   11     O    8   --   1.14490395E+02  9.60031969E+00  1.94280701E+01  7.64560948E+00
  12   12   12     O    8   --   1.13531079E+02  9.64702642E+00 -1.97468246E+01  7.64532931E+00
  13   13   13     O    8   --   1.06751911E+02  9.51503749E+00  1.66624291E+00  7.56409816E+00
  14   14   14     O    8   --   9.99184152E+01  9.71874566E+00 -5.80318492E+00  7.65125200E+00
  15   15   15     O    8   --   1.07825024E+02  9.50679431E+00 -6.97058493E+00  7.55349494E+00
  16   16   16     O    8   --   1.04254908E+02  9.53616495E+00  7.24524324E+01  7.53038110E+00
  17   17   17     O    8   --   1.00639003E+02  9.63270848E+00 -1.90943469E+00  7.65295171E+00
  18   18   18     O    8   --   1.00493918E+02  9.49726563E+00  3.39410971E+00  7.53892241E+00
  19   19   19     Si   14  --   2.04097899E+01  1.05824044E+01 -1.82416006E-01  8.04344090E-01
  20   20   20     Si   14  --   2.07518506E+01  1.05003831E+01 -5.10949291E+01  8.12186449E-01
  21   21   21     Si   14  --   2.06658070E+01  1.08029746E+01  3.99506706E-01  8.04292142E-01
  22   22   22     Si   14  --   2.01941902E+01  1.03813383E+01 -2.92259394E-01  8.01738433E-01
  23   23   23     Si   14  --   2.05325163E+01  1.07925180E+01 -2.44476996E-01  8.10186293E-01
  24   24   24     Si   14  --   2.03930206E+01  1.04421110E+01 -1.67511835E+00  8.08266801E-01
  25   25   25     Sr   38  --   1.10418702E+02  4.72246598E+01  1.29226929E+00  8.33730050E+00
  26   26   26     Sr   38  --   1.11002261E+02  3.78903169E+01 -4.47406936E+00  8.33276028E+00
  27   27   27     Cd   48  --   1.00158312E+02  4.51118694E+01 -7.13430577E+00  1.06007479E+01
  28   28   28     Pb   82  --   1.38642504E+02  8.53442335E+01  5.59229081E+00  1.45331643E+01
  29   29   29     Pb   82  --   1.66064072E+02  6.42313386E+02  2.89013725E+02  1.45747358E+01
  30   30   30     Pb   82  --   1.62761936E+02  8.53014453E+01  9.21468034E+00  1.45762542E+01
------------------------------------------------------------------------------------------------
  Sum                            2.79892771E+03  1.17893460E+03  7.67350627E-11  2.12000001E+02
```

critic2 took 4.8 s, reading the grids included, with 16 threads (AMD EPYC).

Then they were found with those settings in the hybrid HSE06.

```
       N       E                     dE             d eps       ncg     rms          rms(c)
DAV:   1    -0.268503432725E+03   -0.26850E+03   -0.89606E+00  1460   0.364E+01    0.566E+00
DAV:   2    -0.268458672749E+03    0.44760E-01   -0.48998E-01  1616   0.649E+00    0.662E+00
DAV:   3    -0.268385761002E+03    0.72912E-01   -0.10630E-01  1540   0.435E+00    0.576E+00
DAV:   4    -0.268360914101E+03    0.24847E-01   -0.48266E-02  1628   0.252E+00    0.472E+00
DAV:   5    -0.268352019649E+03    0.88945E-02   -0.13063E-02   932   0.138E+00    0.360E+00
DAV:   6    -0.268348551465E+03    0.34682E-02   -0.58450E-03   956   0.786E-01    0.281E+00
DAV:   7    -0.268347258228E+03    0.12932E-02   -0.27091E-03   824   0.484E-01    0.217E+00
DAV:   8    -0.268346726178E+03    0.53205E-03   -0.98413E-04   628   0.305E-01    0.165E+00
DAV:   9    -0.268346510679E+03    0.21550E-03   -0.61664E-04   528   0.245E-01    0.126E+00
DAV:  10    -0.268346417825E+03    0.92853E-04   -0.36608E-04   512   0.187E-01    0.961E-01
DAV:  11    -0.268346390058E+03    0.27767E-04   -0.30898E-04   512   0.150E-01    0.734E-01
DAV:  12    -0.268346388508E+03    0.15502E-05   -0.22259E-04   512   0.138E-01    0.561E-01
DAV:  13    -0.268346392950E+03   -0.44414E-05   -0.16896E-04   512   0.127E-01    0.429E-01
DAV:  14    -0.268346401717E+03   -0.87672E-05   -0.13259E-04   512   0.991E-02
   1 F= -.26834640E+03 E0= -.26834640E+03  d E =-.155867E-53
```

```
* Integrated atomic properties
# Integrable properties 1 to 4
# Id   cp   ncp   Name  Z   mult     Volume            Pop             Lap          electrons
  1    1    1      O    8   --   1.06936730E+02  9.46143896E+00  1.28147070E+00  7.50019568E+00
  2    2    2      O    8   --   1.03526582E+02  9.72342542E+00  1.29171008E+01  7.54643953E+00
  3    3    3      O    8   --   1.00534170E+02  9.60153188E+00 -1.61927404E+00  7.54545144E+00
  4    4    4      O    8   --   1.00550482E+02  9.61474010E+00  2.55337632E+01  7.64382881E+00
  5    5    5      O    8   --   9.91305710E+01  9.59102390E+00 -2.43569515E+00  7.54952928E+00
  6    6    6      O    8   --   1.03459059E+02  9.60496083E+00 -1.36752426E+00  7.64376604E+00
  7    7    7      O    8   --   1.08692544E+02  9.56329847E+00  1.14154471E+02  7.53576879E+00
  8    8    8      O    8   --   1.04952391E+02  9.46717881E+00 -3.36777304E+02  7.50307400E+00
  9    9    9      O    8   --   1.04895552E+02  9.48537350E+00  5.49506046E+01  7.49294149E+00
  10   10   10     O    8   --   1.10578293E+02  9.53517601E+00 -5.00594036E+01  7.51646193E+00
  11   11   11     O    8   --   1.14684668E+02  9.59609897E+00  2.25779469E+01  7.64195645E+00
  12   12   12     O    8   --   1.13734159E+02  9.64316139E+00 -2.80692080E+01  7.64207423E+00
  13   13   13     O    8   --   1.07018564E+02  9.51884841E+00  1.69944841E+00  7.56763159E+00
  14   14   14     O    8   --   9.98703871E+01  9.71280186E+00 -5.58807713E+00  7.64556853E+00
  15   15   15     O    8   --   1.08124954E+02  9.51102476E+00  2.60663891E+01  7.55751371E+00
  16   16   16     O    8   --   1.04673102E+02  9.54243135E+00  7.09423886E+01  7.53650398E+00
  17   17   17     O    8   --   1.00586823E+02  9.62682416E+00 -1.76257271E+00  7.64728054E+00
  18   18   18     O    8   --   1.00708600E+02  9.50107207E+00  2.45865360E+00  7.54227768E+00
  19   19   19     Si   14  --   2.06470094E+01  1.05993179E+01 -1.88051205E-01  8.20690047E-01
  20   20   20     Si   14  --   2.09893955E+01  1.05169275E+01 -4.83862217E+01  8.28225474E-01
  21   21   21     Si   14  --   2.09007386E+01  1.08197336E+01  5.45770281E-01  8.20480124E-01
  22   22   22     Si   14  --   2.04304131E+01  1.03983127E+01 -5.02959259E-01  8.18131044E-01
  23   23   23     Si   14  --   2.07674293E+01  1.08090900E+01 -2.25900370E-01  8.26215538E-01
  24   24   24     Si   14  --   2.06306730E+01  1.04590205E+01 -8.74515675E-01  8.24629065E-01
  25   25   25     Sr   38  --   1.10279251E+02  4.72156070E+01  8.86730976E-01  8.32827414E+00
  26   26   26     Sr   38  --   1.10862103E+02  3.78813012E+01 -4.32173666E+00  8.32378398E+00
  27   27   27     Cd   48  --   9.93133936E+01  4.50954221E+01 -7.17287580E+00  1.05845550E+01
  28   28   28     Pb   82  --   1.36619284E+02  8.53071004E+01  3.19908549E+00  1.44969418E+01
  29   29   29     Pb   82  --   1.64026586E+02  6.42268768E+02  1.39997902E+02  1.45339248E+01
  30   30   30     Pb   82  --   1.60803803E+02  8.52597186E+01  1.21395935E+01  1.45358859E+01
------------------------------------------------------------------------------------------------
  Sum                            2.79892771E+03  1.17893073E+03 -1.92599714E-10  2.12000001E+02
```

The error bar is the root of the sum of the squares of the two changes in each element's mean. It covers the settings and the choice between these two functionals, and not the choice of how to divide space.

| Element | First run (e) | Lighter settings (e) | HSE06 (e) | ± |
| --- | --- | --- | --- | --- |
| Sr | +1.665 | +1.665 | +1.674 | 0.009 |
| Cd | +1.397 | +1.399 | +1.415 | 0.016 |
| Si | +3.200 | +3.193 | +3.177 | 0.018 |
| Pb | +1.436 | +1.439 | +1.478 | 0.039 |
| O | -1.569 | -1.567 | -1.570 | 0.003 |

Hirshfeld's rule divides space otherwise. It shares the density at each point among the atoms in proportion to their free, neutral densities, and usually gives smaller charges. Here it was applied to the smooth valence density of the first run.

```
* Integrated atomic properties
# Integrable properties 1 to 4
# Id   cp   ncp   Name  Z   mult     Volume            Pop             Lap          electrons
  1    1    1      O    8   --   5.82910537E+01  8.39852725E+00 -2.66905232E+00  6.32477714E+00
  2    2    2      O    8   --   5.75389032E+01  8.36391722E+00 -2.74175212E+00  6.35058211E+00
  3    3    3      O    8   --   5.61678635E+01  8.36236966E+00 -2.76974933E+00  6.34740608E+00
  4    4    4      O    8   --   5.34981590E+01  8.22761672E+00 -3.17547974E+00  6.23138042E+00
  5    5    5      O    8   --   5.58590114E+01  8.41679472E+00 -2.75672226E+00  6.34499123E+00
  6    6    6      O    8   --   5.45778347E+01  8.25294557E+00 -3.17690509E+00  6.23224359E+00
  7    7    7      O    8   --   5.91584654E+01  8.35098094E+00 -2.67399351E+00  6.34703960E+00
  8    8    8      O    8   --   5.74480438E+01  8.32332738E+00 -2.68094113E+00  6.32565454E+00
  9    9    9      O    8   --   5.90113668E+01  8.39982156E+00 -2.61475199E+00  6.32565021E+00
  10   10   10     O    8   --   6.02032995E+01  8.35452892E+00 -2.66830228E+00  6.33625096E+00
  11   11   11     O    8   --   6.14222300E+01  8.25692320E+00 -2.98163182E+00  6.25831495E+00
  12   12   12     O    8   --   6.05226763E+01  8.31565044E+00 -3.01051424E+00  6.25812655E+00
  13   13   13     O    8   --   5.79347288E+01  8.42199681E+00 -2.82578669E+00  6.33692546E+00
  14   14   14     O    8   --   5.30180209E+01  8.23882547E+00 -3.18440025E+00  6.23243357E+00
  15   15   15     O    8   --   5.81511203E+01  8.36127294E+00 -2.83579275E+00  6.33263065E+00
  16   16   16     O    8   --   5.82448959E+01  8.45745876E+00 -2.70791727E+00  6.34640997E+00
  17   17   17     O    8   --   5.30338247E+01  8.23261497E+00 -3.19186785E+00  6.23055244E+00
  18   18   18     O    8   --   5.60559435E+01  8.39883316E+00 -2.81737820E+00  6.32864240E+00
  19   19   19     Si   14  --   1.10610576E+02  1.38065248E+01  5.60418447E+00  3.61893755E+00
  20   20   20     Si   14  --   1.03170403E+02  1.34837038E+01  5.48090137E+00  3.59954589E+00
  21   21   21     Si   14  --   1.12706823E+02  1.34451637E+01  5.58791028E+00  3.61502821E+00
  22   22   22     Si   14  --   1.09682947E+02  1.32483712E+01  5.57062662E+00  3.62423283E+00
  23   23   23     Si   14  --   1.02735285E+02  1.36343058E+01  5.47551860E+00  3.60598266E+00
  24   24   24     Si   14  --   1.07450637E+02  1.32739525E+01  5.59869274E+00  3.62859661E+00
  25   25   25     Sr   38  --   1.85673031E+02  3.62498906E+01  4.29905085E+00  9.61477705E+00
  26   26   26     Sr   38  --   1.87230600E+02  3.62165599E+01  4.30139450E+00  9.61076923E+00
  27   27   27     Cd   48  --   1.44127344E+02  4.60375177E+01  2.05830406E+00  1.14162991E+01
  28   28   28     Pb   82  --   1.89621427E+02  7.55029662E+01  2.77294099E+00  1.54355247E+01
  29   29   29     Pb   82  --   2.10721980E+02  7.96340480E+01  2.33010044E+00  1.53605630E+01
  30   30   30     Pb   82  --   2.05059219E+02  7.53817001E+01  2.40331393E+00  1.53797303E+01
------------------------------------------------------------------------------------------------
  Sum                            2.79892771E+03  5.80049110E+02  3.22404325E-11  2.11999999E+02
```

critic2 took 13.5 s, reading the grids included, with 16 threads (AMD EPYC).

| Element | Valence | Mean N | Hirshfeld charge (e) | Bader charge (e) |
| --- | --- | --- | --- | --- |
| Sr | 10 | 9.613 | +0.387 | +1.665 |
| Cd | 12 | 11.416 | +0.584 | +1.397 |
| Si | 4 | 3.615 | +0.385 | +3.200 |
| Pb | 16 | 15.392 | +0.608 | +1.436 |
| O | 6 | 6.305 | -0.305 | -1.569 |

The nominal charges are oxidation states that were assumed with the composition, and not calculated, so they need not be this structure's. Against them the mean Bader charges are Sr +1.66 for +2 (83%), Cd +1.40 for +2 (70%), Si +3.20 for +4 (80%), Pb +1.44 for +2 (72%) and O -1.57 for -2 (78%).

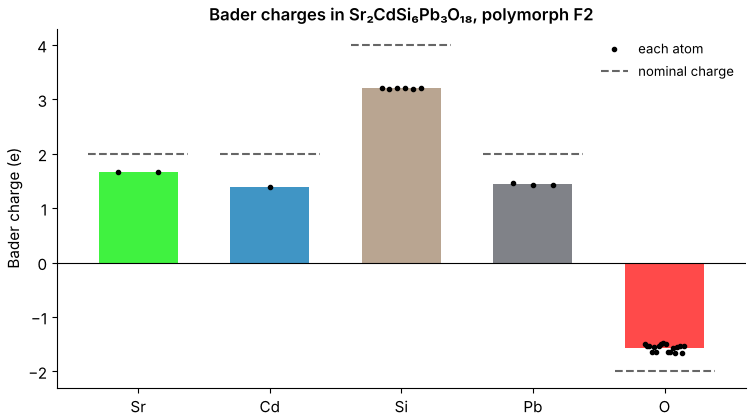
The Bader charge of each atom (dots) and each element's mean (bars), with the assumed nominal charges (dashed).

Neighbours are pairs with no third atom in the sphere that they span, and within 1.2 times either atom's nearest distance, with each distance scaled by the two covalent radii. A contact with under a fifth of the density of the densest one between the same elements is left out, as is one whose line dips twice. Along each pair's straight line the density of all electrons was interpolated, and its least value found. That lies close to the bond critical point of an unbent bond. It is low where closed shells touch, and higher where electrons are shared. Its place divides the distance into two radii.

| Pair | Distance (Å) | In the cell | Least density (e/Å³) | First radius (Å) | Second radius (Å) |
| --- | --- | --- | --- | --- | --- |
| Si2–O5 | 1.593 | 1 | 1.181 | 0.67 | 0.92 |
| Si5–O18 | 1.596 | 1 | 1.169 | 0.67 | 0.93 |
| Si5–O13 | 1.598 | 1 | 1.162 | 0.67 | 0.93 |
| Si4–O10 | 1.606 | 1 | 1.149 | 0.67 | 0.93 |
| Si1–O2 | 1.611 | 1 | 1.134 | 0.68 | 0.93 |
| Si4–O3 | 1.611 | 1 | 1.129 | 0.68 | 0.93 |
| Si3–O7 | 1.612 | 1 | 1.130 | 0.68 | 0.93 |
| Si6–O9 | 1.613 | 1 | 1.128 | 0.68 | 0.94 |
| Si1–O1 | 1.616 | 1 | 1.122 | 0.68 | 0.94 |
| Si2–O15 | 1.617 | 1 | 1.107 | 0.68 | 0.94 |
| Si3–O8 | 1.618 | 1 | 1.109 | 0.68 | 0.94 |
| Si6–O16 | 1.620 | 1 | 1.111 | 0.66 | 0.96 |
| Si4–O11 | 1.652 | 1 | 0.995 | 0.68 | 0.97 |
| Si1–O11 | 1.654 | 1 | 0.989 | 0.68 | 0.98 |
| Si4–O4 | 1.655 | 1 | 0.985 | 0.68 | 0.98 |
| Si6–O17 | 1.655 | 1 | 0.983 | 0.68 | 0.98 |
| Si3–O14 | 1.657 | 1 | 0.980 | 0.68 | 0.98 |
| Si3–O12 | 1.660 | 1 | 0.977 | 0.68 | 0.98 |
| Si6–O12 | 1.663 | 1 | 0.970 | 0.68 | 0.98 |
| Si1–O6 | 1.668 | 1 | 0.955 | 0.68 | 0.98 |
| Si5–O14 | 1.673 | 1 | 0.940 | 0.69 | 0.99 |
| Si5–O17 | 1.675 | 1 | 0.933 | 0.69 | 0.99 |
| Si2–O4 | 1.676 | 1 | 0.932 | 0.69 | 0.99 |
| Si2–O6 | 1.682 | 1 | 0.920 | 0.69 | 0.99 |
| Cd–O7 | 2.275 | 1 | 0.389 | 1.18 | 1.09 |
| Cd–O9 | 2.307 | 1 | 0.356 | 1.20 | 1.11 |
| Cd–O5 | 2.315 | 1 | 0.349 | 1.20 | 1.11 |
| Cd–O16 | 2.323 | 1 | 0.349 | 1.21 | 1.12 |
| Cd–O8 | 2.379 | 1 | 0.302 | 1.24 | 1.14 |
| Cd–O1 | 2.387 | 1 | 0.303 | 1.24 | 1.15 |
| Pb1–O18 | 2.352 | 1 | 0.394 | 1.25 | 1.11 |
| Pb2–O9 | 2.401 | 1 | 0.376 | 1.27 | 1.13 |
| Pb1–O2 | 2.411 | 1 | 0.355 | 1.28 | 1.13 |
| Pb1–O3 | 2.430 | 1 | 0.341 | 1.29 | 1.14 |
| Pb3–O10 | 2.446 | 1 | 0.339 | 1.30 | 1.15 |
| Pb1–O10 | 2.469 | 1 | 0.310 | 1.31 | 1.16 |
| Pb2–O15 | 2.475 | 1 | 0.309 | 1.31 | 1.16 |
| Pb3–O1 | 2.499 | 1 | 0.305 | 1.32 | 1.17 |
| Pb2–O8 | 2.504 | 1 | 0.300 | 1.33 | 1.18 |
| Pb3–O13 | 2.533 | 1 | 0.274 | 1.34 | 1.19 |
| Pb3–O8 | 2.544 | 1 | 0.270 | 1.35 | 1.20 |
| Pb1–O1 | 2.570 | 1 | 0.254 | 1.36 | 1.21 |
| Pb3–O3 | 2.572 | 1 | 0.260 | 1.36 | 1.21 |
| Pb2–O16 | 2.657 | 1 | 0.222 | 1.41 | 1.25 |
| Pb2–O7 | 2.711 | 1 | 0.200 | 1.44 | 1.27 |
| Pb3–O2 | 2.717 | 1 | 0.197 | 1.44 | 1.28 |
| Sr1–O3 | 2.437 | 1 | 0.279 | 1.27 | 1.17 |
| Sr2–O2 | 2.473 | 1 | 0.257 | 1.29 | 1.19 |
| Sr1–O5 | 2.505 | 1 | 0.243 | 1.30 | 1.20 |
| Sr1–O16 | 2.526 | 1 | 0.231 | 1.31 | 1.21 |
| Sr2–O7 | 2.553 | 1 | 0.215 | 1.33 | 1.23 |
| Sr2–O5 | 2.563 | 1 | 0.213 | 1.33 | 1.23 |
| Sr1–O18 | 2.618 | 1 | 0.188 | 1.36 | 1.26 |
| Sr2–O13 | 2.621 | 1 | 0.184 | 1.36 | 1.26 |
| Sr2–O18 | 2.631 | 1 | 0.182 | 1.37 | 1.26 |
| Sr2–O15 | 2.661 | 1 | 0.169 | 1.38 | 1.28 |
| Sr1–O15 | 2.669 | 1 | 0.167 | 1.39 | 1.28 |
| Sr1–O13 | 2.678 | 1 | 0.162 | 1.39 | 1.29 |
| Sr1–O14 | 2.702 | 1 | 0.145 | 1.41 | 1.30 |
| Sr2–O17 | 2.738 | 1 | 0.134 | 1.42 | 1.31 |
| Sr2–O4 | 2.764 | 1 | 0.125 | 1.44 | 1.33 |
| Sr1–O6 | 2.906 | 1 | 0.091 | 1.51 | 1.39 |
| Si6–Pb1 | 3.313 | 1 | 0.090 | 1.52 | 1.79 |

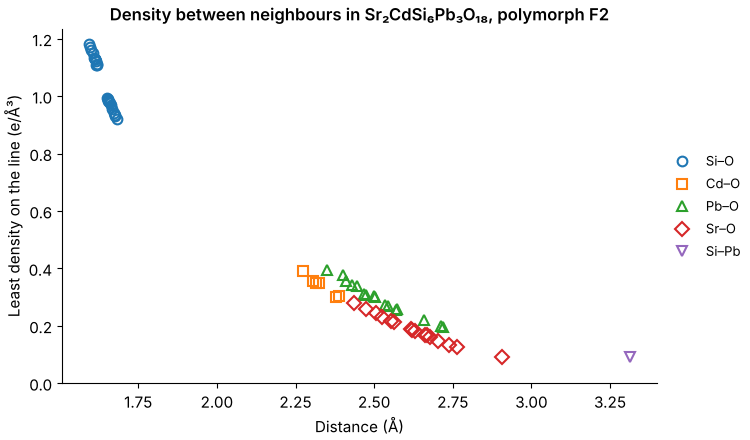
The least electron density on the straight line between each pair of neighbours, against their distance.

This is the density in e/Å³ along the densest contact of each pair of elements, against the share of the way from the first atom to the second.

| Share | Si–O, 1.59 Å | Cd–O, 2.27 Å | Pb–O, 2.35 Å | Sr–O, 2.44 Å | Si–Pb, 3.31 Å |
| --- | --- | --- | --- | --- | --- |
| 0.15 | 37 | 23.5 | 38.8 | 19.1 | 1.91 |
| 0.20 | 15.6 | 15.1 | 16.7 | 5.41 | 0.44 |
| 0.25 | 6.3 | 7.94 | 8.05 | 3.07 | 0.253 |
| 0.30 | 2.73 | 3.73 | 3.74 | 1.93 | 0.187 |
| 0.35 | 1.51 | 1.75 | 1.79 | 1.14 | 0.138 |
| 0.40 | 1.2 | 0.884 | 0.933 | 0.652 | 0.105 |
| 0.45 | 1.22 | 0.52 | 0.558 | 0.392 | 0.0908 |
| 0.50 | 1.41 | 0.398 | 0.414 | 0.288 | 0.0986 |
| 0.55 | 1.73 | 0.41 | 0.403 | 0.294 | 0.136 |
| 0.60 | 2.18 | 0.537 | 0.504 | 0.398 | 0.221 |
| 0.65 | 2.8 | 0.814 | 0.744 | 0.628 | 0.401 |
| 0.70 | 3.64 | 1.33 | 1.21 | 1.07 | 0.798 |
| 0.75 | 4.72 | 2.21 | 2.04 | 1.88 | 1.83 |
| 0.80 | 6 | 3.63 | 3.43 | 3.27 | 4.95 |
| 0.85 | 8.37 | 5.64 | 5.44 | 5.39 | 14.2 |

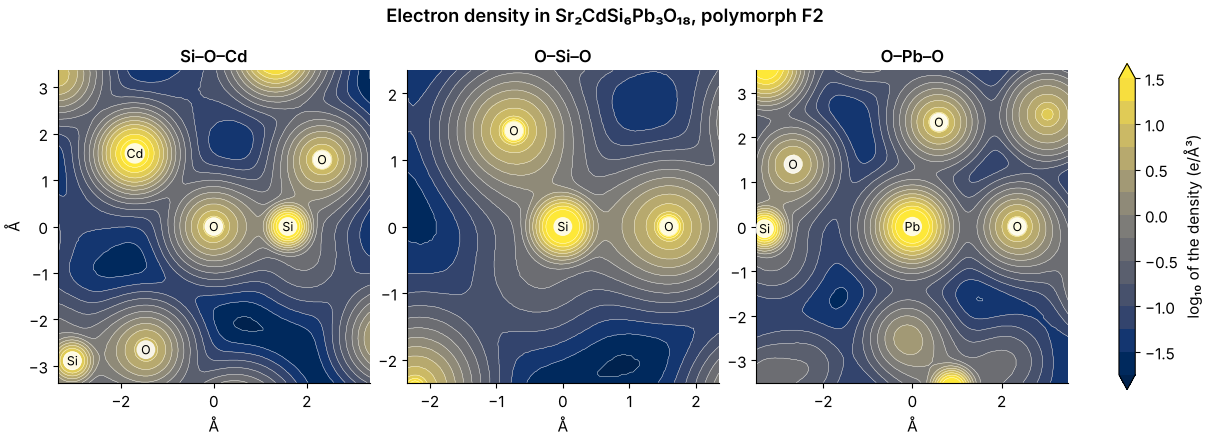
The density of all electrons in planes through Si–O–Cd, O–Si–O and O–Pb–O, with contours a quarter of a decade apart. Atoms within 0.35 Å of a plane are labelled.

The electron localisation function, ELF, is near 1 where electrons pair, 0.5 in a uniform gas, and near 0 between closed shells. It was found from the smooth valence orbitals on a grid of 42×42×60 points, so it is only qualitative near a nucleus, and means nothing inside the cores. These are its values along the same lines.

| Share | Si–O | Cd–O | Pb–O | Sr–O | Si–Pb |
| --- | --- | --- | --- | --- | --- |
| 0.25 | 0.37 | 0.07 | 0.14 | 0.88 | 0.15 |
| 0.30 | 0.56 | 0.15 | 0.19 | 0.87 | 0.16 |
| 0.35 | 0.69 | 0.21 | 0.28 | 0.81 | 0.13 |
| 0.40 | 0.77 | 0.21 | 0.33 | 0.56 | 0.09 |
| 0.45 | 0.81 | 0.15 | 0.25 | 0.25 | 0.07 |
| 0.50 | 0.84 | 0.11 | 0.16 | 0.09 | 0.09 |
| 0.55 | 0.85 | 0.20 | 0.21 | 0.13 | 0.23 |
| 0.60 | 0.85 | 0.46 | 0.41 | 0.40 | 0.42 |
| 0.65 | 0.83 | 0.72 | 0.68 | 0.69 | 0.51 |
| 0.70 | 0.79 | 0.83 | 0.82 | 0.84 | 0.53 |
| 0.75 | 0.72 | 0.84 | 0.85 | 0.86 | 0.39 |

| Pair | Mean ELF where the density is least |
| --- | --- |
| Si–O | 0.80 |
| Cd–O | 0.11 |
| Pb–O | 0.14 |
| Sr–O | 0.06 |
| Si–Pb | 0.07 |

Only the outer shell of Si counts in this ELF, which raises it beside that element even where a bond is ionic. A high value there doesn't show covalent bonding.

Its maxima above 0.6 that lie over 0.45 Å from every nucleus mark bonding pairs, lone pairs, or the closed outer shell of an anion or a cation. One this close to a heavy atom can lie inside its core. In a void with almost no density the function is unreliable. Those over 0.5 Å beyond the nearest atom's covalent radius aren't listed. This is the highest beside each site.

| Nearest site | ELF | Fractional position | Distance (Å) | Next nearest | Its distance (Å) |
| --- | --- | --- | --- | --- | --- |
| Sr1 | 0.90 | 0.929 0.167 0.967 | 0.72 | O3 | 2.18 |
| Sr2 | 0.90 | 0.333 0.738 0.967 | 0.70 | O4 | 2.13 |
| O11 | 0.88 | 0.690 0.667 0.367 | 0.66 | Si1 | 2.01 |
| O4 | 0.88 | 0.143 0.571 0.017 | 0.58 | Si4 | 1.96 |
| O6 | 0.88 | 0.714 0.000 0.033 | 0.60 | Si1 | 2.00 |
| O12 | 0.88 | 0.667 0.286 0.483 | 0.60 | Si3 | 1.96 |
| O17 | 0.88 | 0.310 0.500 0.833 | 0.59 | Si5 | 1.94 |
| O14 | 0.88 | 0.762 0.095 0.817 | 0.64 | Si3 | 2.03 |
| O9 | 0.87 | 0.333 0.643 0.483 | 0.60 | Si6 | 2.04 |
| O1 | 0.87 | 0.452 0.095 0.333 | 0.62 | Pb1 | 2.04 |
| O10 | 0.87 | 0.071 0.405 0.367 | 0.61 | Si4 | 2.06 |
| O2 | 0.87 | 0.429 0.714 0.117 | 0.58 | Sr2 | 1.92 |
| O15 | 0.87 | 0.762 0.619 0.867 | 0.63 | Si2 | 2.05 |
| O16 | 0.86 | 0.119 0.262 0.700 | 0.60 | Sr1 | 1.95 |
| O7 | 0.86 | 0.548 0.833 0.700 | 0.60 | Sr2 | 2.01 |
| O3 | 0.86 | 0.857 0.286 0.117 | 0.57 | Sr1 | 1.92 |
| O18 | 0.86 | 0.548 0.452 0.000 | 0.60 | Si5 | 2.01 |
| O13 | 0.86 | 0.214 0.119 0.967 | 0.63 | Si5 | 2.02 |
| O5 | 0.86 | 0.095 0.976 0.850 | 0.61 | Sr1 | 1.93 |
| O8 | 0.86 | 0.024 0.000 0.550 | 0.58 | Cd | 1.86 |

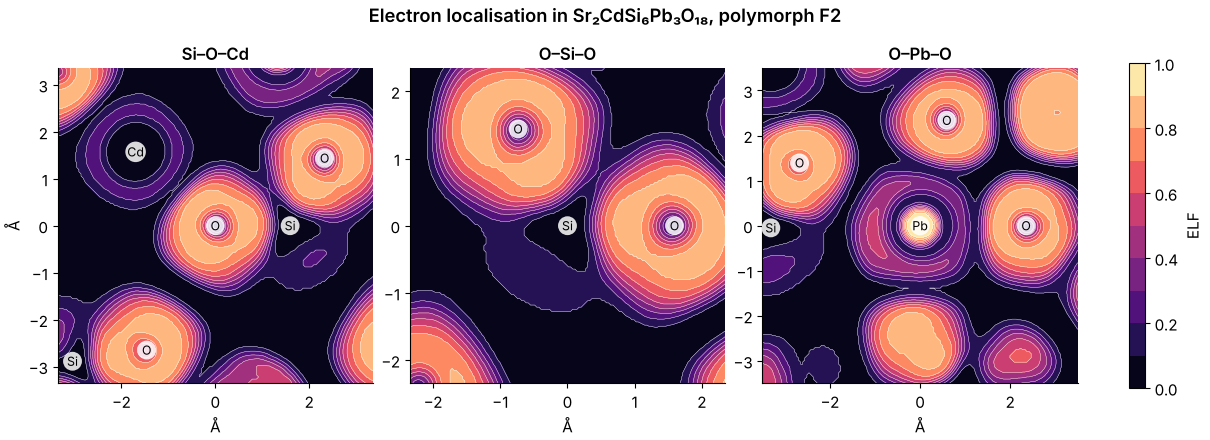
The electron localisation function of the valence electrons in planes through Si–O–Cd, O–Si–O and O–Pb–O. Atoms within 0.35 Å of a plane are labelled, and values inside their cores mean nothing. Any specks or ragged edges where the density is low are numerical noise.

VASP averages an electron's electrostatic energy in the smooth density over a small sphere round each nucleus. Between atoms of one element, a lower energy tends to bind the core electrons more tightly. It isn't a core level, which also feels exchange and correlation, and the true shape of the atom's own shells inside its sphere. So calculated core levels can split by more or less. These are VASP's values in eV, with the atoms in order of atomic number.

```
 average (electrostatic) potential at core
       1-119.5692       2-119.0749       3-119.1514       4-120.2906       5-118.9559
       6-120.2825       7-119.1653       8-119.6546       9-119.4334      10-119.4055
      11-120.2965      12-120.3387      13-119.1216      14-120.3572      15-119.3281
      16-119.2047      17-120.3747      18-119.1411      19 -87.8299      20 -87.7956
      21 -87.8935      22 -87.7523      23 -87.7382      24 -87.8704      25 -59.7514
      26 -59.7827      27 -71.5205      28 -56.0372      29 -56.8843      30 -56.6958
```

| Site | Energy at the core (eV) | Below the element's mean (eV) | Madelung potential of the Bader charges (V) | Of the nominal charges (V) |
| --- | --- | --- | --- | --- |
| Sr1 | -59.751 | -0.02 | -16.59 | -20.67 |
| Sr2 | -59.783 | +0.02 | -16.66 | -20.72 |
| Cd | -71.520 | 0.00 | -17.82 | -24.44 |
| Si1 | -87.830 | +0.02 | -37.55 | -47.11 |
| Si2 | -87.796 | -0.02 | -37.52 | -47.18 |
| Si3 | -87.894 | +0.08 | -37.29 | -46.68 |
| Si4 | -87.752 | -0.06 | -37.53 | -46.97 |
| Si5 | -87.738 | -0.08 | -37.67 | -47.34 |
| Si6 | -87.870 | +0.06 | -37.05 | -46.45 |
| Pb1 | -56.037 | -0.50 | -15.83 | -21.25 |
| Pb2 | -56.884 | +0.35 | -13.85 | -18.97 |
| Pb3 | -56.696 | +0.16 | -14.31 | -19.59 |
| O1 | -119.569 | -0.05 | +18.26 | +24.34 |
| O2 | -119.075 | -0.54 | +19.50 | +24.92 |
| O3 | -119.151 | -0.47 | +19.96 | +25.58 |
| O4 | -120.291 | +0.67 | +25.18 | +30.76 |
| O5 | -118.956 | -0.66 | +19.20 | +24.36 |
| O6 | -120.282 | +0.66 | +24.97 | +30.52 |
| O7 | -119.165 | -0.45 | +19.79 | +25.61 |
| O8 | -119.655 | +0.04 | +18.43 | +24.61 |
| O9 | -119.433 | -0.19 | +18.40 | +24.58 |
| O10 | -119.406 | -0.21 | +18.53 | +24.47 |
| O11 | -120.296 | +0.68 | +25.17 | +31.16 |
| O12 | -120.339 | +0.72 | +25.29 | +31.36 |
| O13 | -119.122 | -0.50 | +20.25 | +25.40 |
| O14 | -120.357 | +0.74 | +25.32 | +30.90 |
| O15 | -119.328 | -0.29 | +20.13 | +25.35 |
| O16 | -119.205 | -0.41 | +19.56 | +25.31 |
| O17 | -120.375 | +0.76 | +25.46 | +31.05 |
| O18 | -119.141 | -0.48 | +18.86 | +23.85 |

The Madelung potentials are Ewald sums over point charges at the other nuclei. A higher one binds electrons more tightly, but it leaves out the atom's own charge and the shapes of its neighbours, so it need not follow small shifts. Their energy, E = ½ Σ qV, is -24.42 eV per atom with the Bader charges and -39.11 with the nominal ones.

## Thermal expansion and heat capacity of polymorph F2

The phonons here are calculated in the learned interatomic potential that was used for the structure search.

A harmonic crystal doesn't expand. A real one does because its frequencies change with strain, so that straining it can lower the phonons' free energy at the cost of some elastic energy. Two routes are taken. The first expands to first order about the static structure, which gives every direction. The second finds the least of the free energy over several volumes, which also gives the bulk modulus against temperature, but it keeps the static shape of the cell at each volume. Neither includes the change of frequency that the phonons' own amplitudes bring.

Polymorph F2's values are those of ordering F2-1 (P1, 30 atoms) alone. It stands for 99% of the weight at 300 K, which is its own and that of any other orderings that weren't calculated and are assigned to it. It is periodic, so disorder among the sites isn't included.

### Polymorph F2

The ordering (P1, 30 atoms) was taken from DFT and relaxed again in the learned potential, since phonons need a structure at rest in the forces that are used. Its volume went from 13.825 to 13.798 Å³ per atom, a change of −0.2%, and the furthest that an atom moved within the cell was 0.073 Å. The conventional cell is then a = 6.892, b = 6.917 and c = 9.613 Å, with α = 82.2°, β = 69.2° and γ = 75.4°.

The force constants come from moving each of the 30 atoms of the primitive cell by ±0.02 Å along three axes, in a supercell of 2970 atoms whose shortest repeat is 36.3 Å. On a mesh of 10×8×6 wave vectors, which avoids Γ, the frequencies reach 32.26 THz and average 12.96 THz. The lowest is 0.21 THz, so none is imaginary.

The mesh's modes are spread as follows, per atom of the crystal. Each mode is divided among the elements by their shares of its kinetic energy.

| Frequency (THz) | All | O | Si | Sr | Cd | Pb |
| --- | --- | --- | --- | --- | --- | --- |
| 0.00 to 1.08 | 0.0135 | 0.0025 | 0.0015 | 0.0016 | 0.0010 | 0.0069 |
| 1.08 to 2.15 | 0.2043 | 0.0201 | 0.0098 | 0.0107 | 0.0079 | 0.1558 |
| 2.15 to 3.23 | 0.2079 | 0.0288 | 0.0130 | 0.0475 | 0.0318 | 0.0869 |
| 3.23 to 4.30 | 0.2121 | 0.0620 | 0.0212 | 0.0661 | 0.0364 | 0.0264 |
| 4.30 to 5.38 | 0.2053 | 0.1098 | 0.0348 | 0.0328 | 0.0140 | 0.0139 |
| 5.38 to 6.45 | 0.1594 | 0.0968 | 0.0332 | 0.0222 | 0.0037 | 0.0036 |
| 6.45 to 7.53 | 0.1406 | 0.1031 | 0.0199 | 0.0130 | 0.0025 | 0.0020 |
| 7.53 to 8.60 | 0.0950 | 0.0804 | 0.0113 | 0.0018 | 0.0009 | 0.0005 |
| 8.60 to 9.68 | 0.1918 | 0.1685 | 0.0205 | 0.0013 | 0.0006 | 0.0009 |
| 9.68 to 10.75 | 0.1035 | 0.0942 | 0.0082 | 0.0005 | 0.0002 | 0.0004 |
| 10.75 to 11.83 | 0.1301 | 0.1090 | 0.0193 | 0.0009 | 0.0002 | 0.0008 |
| 11.83 to 12.90 | 0.0829 | 0.0593 | 0.0225 | 0.0004 | 0.0003 | 0.0005 |
| 12.90 to 13.98 | 0.1485 | 0.1042 | 0.0436 | 0.0002 | 0.0001 | 0.0003 |
| 13.98 to 15.06 | 0.1581 | 0.1276 | 0.0295 | 0.0004 | 0.0002 | 0.0004 |
| 15.06 to 16.13 | 0.0804 | 0.0652 | 0.0145 | 0.0003 | 0.0001 | 0.0003 |
| 16.13 to 17.21 | 0.0138 | 0.0095 | 0.0042 | 0.0000 | 0.0000 | 0.0000 |
| 17.21 to 18.28 | 0.0529 | 0.0373 | 0.0155 | 0.0000 | 0.0000 | 0.0000 |
| 19.36 to 20.43 | 0.0667 | 0.0544 | 0.0121 | 0.0001 | 0.0000 | 0.0000 |
| 20.43 to 21.51 | 0.0258 | 0.0123 | 0.0135 | 0.0000 | 0.0000 | 0.0000 |
| 21.51 to 22.58 | 0.0768 | 0.0407 | 0.0360 | 0.0000 | 0.0000 | 0.0000 |
| 22.58 to 23.66 | 0.0307 | 0.0167 | 0.0140 | 0.0000 | 0.0000 | 0.0000 |
| 25.81 to 26.88 | 0.0667 | 0.0521 | 0.0146 | 0.0000 | 0.0000 | 0.0000 |
| 26.88 to 27.96 | 0.1322 | 0.0910 | 0.0412 | 0.0000 | 0.0000 | 0.0000 |
| 27.96 to 29.04 | 0.1621 | 0.1039 | 0.0581 | 0.0000 | 0.0000 | 0.0000 |
| 29.04 to 30.11 | 0.1328 | 0.0885 | 0.0442 | 0.0000 | 0.0000 | 0.0000 |
| 30.11 to 31.19 | 0.0722 | 0.0431 | 0.0291 | 0.0000 | 0.0000 | 0.0000 |
| 31.19 to 32.26 | 0.0340 | 0.0191 | 0.0149 | 0.0000 | 0.0000 | 0.0000 |

#### Heat capacity and entropy

With x = hν/kT, a mode adds k·x²eˣ/(eˣ − 1)² to the heat capacity, k[x/(eˣ − 1) − ln(1 − e⁻ˣ)] to the entropy, and hν/2 + kT ln(1 − e⁻ˣ) to the free energy. These are averaged over the mesh, and given per atom. The mean square frequency is 257.35 THz², which corresponds to a Debye temperature of (h/k)·√(5⟨ν²⟩/3) = 994 K.

| T (K) | Free energy (meV) | Energy (meV) | Entropy (k) | Cv (k) | Cv (J/(g K)) |
| --- | --- | --- | --- | --- | --- |
| 0 | 80.37 | 80.37 | 0.0000 | 0.0000 | 0.0000 |
| 30 | 80.31 | 80.54 | 0.0886 | 0.2081 | 0.0380 |
| 40 | 80.20 | 80.77 | 0.1657 | 0.3341 | 0.0610 |
| 50 | 80.02 | 81.11 | 0.2536 | 0.4569 | 0.0835 |
| 75 | 79.22 | 82.40 | 0.4929 | 0.7355 | 0.1343 |
| 100 | 77.89 | 84.25 | 0.7382 | 0.9760 | 0.1783 |
| 125 | 76.04 | 86.59 | 0.9790 | 1.1846 | 0.2164 |
| 150 | 73.68 | 89.34 | 1.2114 | 1.3658 | 0.2494 |
| 200 | 67.51 | 95.89 | 1.6469 | 1.6641 | 0.3039 |
| 250 | 59.54 | 103.59 | 2.0446 | 1.9002 | 0.3470 |
| 300 | 49.94 | 112.20 | 2.4084 | 2.0899 | 0.3817 |
| 350 | 38.83 | 121.55 | 2.7425 | 2.2423 | 0.4095 |
| 400 | 26.34 | 131.48 | 3.0502 | 2.3644 | 0.4318 |
| 450 | 12.58 | 141.89 | 3.3345 | 2.4625 | 0.4497 |
| 500 | −2.36 | 152.67 | 3.5982 | 2.5415 | 0.4642 |
| 600 | −35.46 | 175.11 | 4.0726 | 2.6579 | 0.4854 |
| 700 | −72.38 | 198.37 | 4.4886 | 2.7368 | 0.4998 |
| 800 | −112.68 | 222.21 | 4.8579 | 2.7922 | 0.5100 |
| 900 | −156.00 | 246.45 | 5.1892 | 2.8322 | 0.5173 |
| 1000 | −202.03 | 270.99 | 5.4892 | 2.8619 | 0.5227 |

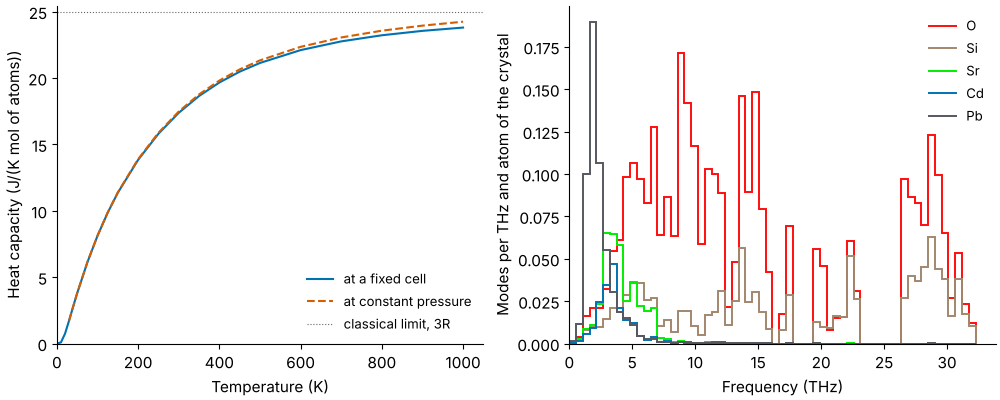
The lattice's heat capacity in F2 (left), and the density of the phonons from which it comes, divided among the elements by their shares of each mode's kinetic energy (right).

#### Stiffness

The cell was strained by ±0.6% in each of the six Voigt directions, with shears as engineering strains, and its atoms were relaxed each time. x, y and z are the Cartesian axes in which the conventional cell's unit vectors are a = (1.000, 0.000, 0.000), b = (0.252, 0.968, 0.000), c = (0.355, 0.047, 0.934). Stresses are in GPa, and positive in tension.

| Strain | xx | yy | zz | yz | xz | xy | Energy (meV/atom) | Largest shift (Å) |
| --- | --- | --- | --- | --- | --- | --- | --- | --- |
| +xx | 0.702 | 0.251 | 0.234 | 0.000 | −0.024 | −0.041 | 0.183 | 0.019 |
| −xx | −0.740 | −0.263 | −0.246 | 0.003 | 0.023 | 0.045 | 0.190 | 0.019 |
| +yy | 0.248 | 0.732 | 0.217 | 0.012 | −0.029 | −0.068 | 0.191 | 0.020 |
| −yy | −0.265 | −0.780 | −0.231 | −0.011 | 0.029 | 0.068 | 0.200 | 0.020 |
| +zz | 0.230 | 0.215 | 0.747 | 0.035 | −0.015 | 0.002 | 0.196 | 0.018 |
| −zz | −0.250 | −0.233 | −0.818 | −0.041 | 0.012 | −0.004 | 0.209 | 0.018 |
| +yz | −0.002 | 0.012 | 0.037 | 0.125 | −0.022 | 0.006 | 0.037 | 0.018 |
| −yz | 0.002 | −0.011 | −0.039 | −0.124 | 0.022 | −0.007 | 0.037 | 0.018 |
| +xz | −0.025 | −0.029 | −0.016 | −0.022 | 0.143 | 0.010 | 0.041 | 0.014 |
| −xz | 0.022 | 0.029 | 0.011 | 0.023 | −0.145 | −0.010 | 0.042 | 0.014 |
| +xy | −0.044 | −0.070 | 0.002 | 0.007 | 0.008 | 0.283 | 0.078 | 0.009 |
| −xy | 0.042 | 0.066 | −0.004 | −0.007 | −0.011 | −0.281 | 0.077 | 0.009 |

Each column of the stiffness is the difference between two such stresses over 0.012. So C₁₁ = (0.702 − (−0.740))/0.012 = 120.2 GPa. Making the matrix symmetric and giving it the relaxed structure's symmetry changes no entry by more than 0.1 GPa.

| C (GPa) | xx | yy | zz | yz | xz | xy |
| --- | --- | --- | --- | --- | --- | --- |
| xx | 120.2 | 42.8 | 40.0 | −0.3 | −3.9 | −7.2 |
| yy | 42.8 | 126.0 | 37.4 | 1.9 | −4.8 | −11.3 |
| zz | 40.0 | 37.4 | 130.4 | 6.4 | −2.3 | 0.5 |
| yz | −0.3 | 1.9 | 6.4 | 20.8 | −3.7 | 1.1 |
| xz | −3.9 | −4.8 | −2.3 | −3.7 | 24.1 | 1.6 |
| xy | −7.2 | −11.3 | 0.5 | 1.1 | 1.6 | 47.0 |

Its least eigenvalue is 18.0 GPa, so it resists every strain. Its inverse is the compliance S, and one over the sum of S's upper left nine entries is the static bulk modulus under even pressure, 67.0 GPa.

#### Grüneisen parameters

The force constants were calculated again in each of the twelve strained cells. A mode with eigenvector e and angular frequency ω then has γᵢ = −⟨e|∂D/∂εᵢ|e⟩/(2ω²) = −∂ln ω/∂εᵢ, where D is the dynamical matrix, and its volume parameter is the mean of γ along x, y and z. The optical modes at Γ are these. Modes within 0.005 THz share their mean. No separate long-range electric term is added to the phonons, so the splitting of longitudinal from transverse optical modes is missing at Γ and rough near it.

| Mode | THz | Mostly | γ xx | γ yy | γ zz | γ volume |
| --- | --- | --- | --- | --- | --- | --- |
| 4 | 1.47 | Pb 73% | −0.23 | −0.01 | −0.60 | −0.28 |
| 5 | 1.69 | Pb 86% | 1.26 | 0.71 | 2.19 | 1.38 |
| 6 | 1.93 | Pb 79% | −0.03 | 1.27 | 0.56 | 0.60 |
| 7 | 2.02 | Pb 69% | 0.78 | 0.67 | 3.53 | 1.66 |
| 8 | 2.20 | Pb 68% | 0.96 | 0.93 | 1.32 | 1.07 |
| 9 | 2.24 | Pb 60% | 0.42 | 1.33 | 1.30 | 1.01 |
| 10 | 2.51 | Pb 37% | 1.13 | 0.69 | 0.91 | 0.91 |
| 11 | 2.71 | Pb 45% | 0.85 | 0.45 | 0.59 | 0.63 |
| 12 | 2.85 | Pb 66% | −0.16 | 1.03 | 0.12 | 0.33 |
| 13 | 2.87 | Sr 46% | 0.68 | −0.33 | 1.31 | 0.55 |
| 14 | 2.97 | Sr 44% | 1.01 | 0.86 | 0.68 | 0.85 |
| 15 | 3.57 | Cd 35% | 1.17 | 0.38 | 0.99 | 0.85 |
| 16 | 3.63 | Cd 30% | 0.81 | 0.48 | 0.72 | 0.67 |
| 17 | 3.78 | O 49% | 0.16 | 2.10 | 1.02 | 1.09 |
| 18 | 3.87 | Sr 35% | 1.02 | 0.68 | 3.30 | 1.66 |
| 19 | 4.04 | O 38% | −0.62 | −0.31 | −0.75 | −0.56 |
| 20 | 4.21 | O 43% | 1.32 | 0.35 | 0.91 | 0.86 |
| 21 | 4.49 | O 66% | 0.38 | 0.47 | 0.20 | 0.35 |
| 22 | 4.63 | O 53% | 0.60 | 1.40 | 2.76 | 1.59 |
| 23 | 4.88 | O 55% | 1.74 | 2.68 | 1.37 | 1.93 |
| 24 | 4.91 | O 47% | 1.91 | 0.54 | 0.84 | 1.09 |
| 25 | 5.26 | O 36% | 1.37 | 1.97 | 1.20 | 1.51 |
| 26 | 5.34 | O 60% | 1.98 | 2.43 | 1.31 | 1.90 |
| 27 | 5.41 | O 76% | 0.86 | 1.03 | 0.33 | 0.74 |
| 28 | 5.49 | O 53% | 1.96 | 2.38 | 1.66 | 2.00 |
| 29 | 5.83 | O 63% | 2.28 | 1.94 | 0.66 | 1.62 |
| 30 | 6.04 | O 62% | 1.98 | 1.01 | 0.80 | 1.27 |
| 31 | 6.33 | O 69% | 0.49 | 1.26 | 1.09 | 0.95 |
| 32 | 6.54 | O 77% | 0.38 | −0.25 | 0.01 | 0.04 |
| 33 | 6.73 | O 76% | 1.07 | 0.63 | 0.98 | 0.89 |
| 34 | 7.02 | O 76% | 2.10 | 0.17 | 0.40 | 0.89 |
| 35 | 7.36 | O 81% | 0.71 | 2.25 | 0.22 | 1.06 |
| 36 | 7.69 | O 84% | 1.03 | 1.11 | 0.65 | 0.93 |
| 37 | 8.40 | O 85% | 0.19 | 0.18 | −0.04 | 0.11 |
| 38 | 8.61 | O 93% | 0.81 | 0.53 | 0.37 | 0.57 |
| 39 | 8.82 | O 89% | 0.43 | 0.60 | 0.53 | 0.52 |
| 40 | 8.91 | O 86% | 0.17 | 0.08 | 0.16 | 0.14 |
| 41 | 9.13 | O 93% | 0.71 | 0.84 | 1.08 | 0.88 |
| 42 | 9.42 | O 84% | 0.37 | 0.35 | 0.60 | 0.44 |
| 43 | 9.58 | O 90% | 0.39 | 0.70 | 1.11 | 0.73 |
| 44 | 9.67 | O 95% | 0.62 | 0.87 | 0.25 | 0.58 |
| 45 | 10.52 | O 89% | 0.79 | 0.69 | 0.82 | 0.77 |
| 46 | 10.58 | O 92% | 0.32 | 0.89 | 1.19 | 0.80 |
| 47 | 11.00 | O 82% | 0.17 | 0.31 | 0.35 | 0.28 |
| 48 | 11.31 | O 77% | 0.28 | 0.36 | 0.22 | 0.29 |
| 49 | 11.64 | O 89% | 0.31 | 0.53 | 0.65 | 0.50 |
| 50 | 11.78 | O 80% | 0.03 | 0.10 | 0.15 | 0.10 |
| 51 | 11.98 | O 82% | 0.28 | 0.23 | 0.11 | 0.21 |
| 52 | 12.33 | O 68% | 0.36 | 0.29 | 0.40 | 0.35 |
| 53 | 12.82 | O 62% | 0.09 | 0.09 | 0.26 | 0.15 |
| 54 | 13.43 | O 77% | 0.34 | 0.24 | 0.30 | 0.29 |
| 55 | 13.59 | O 61% | 0.17 | 0.17 | 0.10 | 0.15 |
| 56 | 13.85 | O 72% | 0.18 | 0.10 | −0.13 | 0.05 |
| 57 | 13.91 | O 68% | 0.21 | 0.30 | 0.09 | 0.20 |
| 58 | 14.12 | O 71% | 0.07 | 0.16 | −0.03 | 0.07 |
| 59 | 14.14 | O 76% | 0.08 | 0.05 | −0.02 | 0.04 |
| 60 | 14.48 | O 83% | 0.03 | 0.34 | 0.14 | 0.17 |
| 61 | 14.60 | O 86% | 0.17 | 0.22 | 0.21 | 0.20 |
| 62 | 14.80 | O 86% | 0.30 | 0.12 | 0.20 | 0.21 |
| 63 | 15.02 | O 80% | 0.02 | −0.04 | 0.32 | 0.10 |
| 64 | 15.44 | O 81% | 0.14 | 0.09 | 0.29 | 0.17 |
| 65 | 17.27 | O 71% | 0.24 | 0.25 | 0.09 | 0.19 |
| 66 | 17.44 | O 68% | 0.27 | 0.29 | 0.07 | 0.21 |
| 67 | 19.62 | O 81% | 0.12 | 0.23 | 0.47 | 0.27 |
| 68 | 19.89 | O 82% | 0.10 | 0.32 | 0.55 | 0.32 |
| 69 | 20.79 | Si 53% | 0.04 | −0.12 | 0.54 | 0.15 |
| 70 | 22.21 | O 52% | 0.23 | 0.42 | 0.07 | 0.24 |
| 71 | 22.47 | O 53% | 0.10 | 0.15 | 0.40 | 0.22 |
| 72 | 22.52 | O 56% | 0.09 | 0.29 | 0.10 | 0.16 |
| 73 | 26.56 | O 80% | 0.34 | 0.12 | 0.46 | 0.31 |
| 74 | 26.81 | O 76% | 0.47 | 0.55 | 0.29 | 0.44 |
| 75 | 26.97 | O 72% | 0.51 | 0.44 | 0.46 | 0.47 |
| 76 | 27.03 | O 63% | 0.44 | 0.41 | 0.40 | 0.42 |
| 77 | 27.72 | O 70% | 0.51 | 0.50 | 0.42 | 0.48 |
| 78 | 27.79 | O 67% | 0.37 | 0.35 | 0.33 | 0.35 |
| 79 | 28.24 | O 62% | 0.37 | 0.29 | 0.31 | 0.32 |
| 80 | 28.37 | O 58% | 0.40 | 0.32 | 0.40 | 0.37 |
| 81 | 28.56 | O 63% | 0.36 | 0.35 | 0.36 | 0.36 |
| 82 | 28.65 | O 61% | 0.45 | 0.34 | 0.43 | 0.41 |
| 83 | 28.75 | O 65% | 0.41 | 0.34 | 0.32 | 0.36 |
| 84 | 29.05 | O 76% | 0.21 | 0.21 | 0.21 | 0.21 |
| 85 | 29.25 | O 71% | 0.26 | 0.36 | 0.15 | 0.25 |
| 86 | 29.35 | O 72% | 0.22 | 0.22 | 0.34 | 0.26 |
| 87 | 29.71 | O 63% | 0.37 | 0.38 | 0.25 | 0.33 |
| 88 | 30.00 | O 60% | 0.46 | 0.48 | 0.36 | 0.43 |
| 89 | 30.85 | O 61% | 0.51 | 0.41 | 0.49 | 0.47 |
| 90 | 31.01 | O 55% | 0.53 | 0.44 | 0.55 | 0.51 |

Over the whole mesh, with the branches numbered by frequency at each wave vector:

| Branch | Range (THz) | Mean γ | Its standard deviation | Heat capacity at 300 K (k) | Mostly |
| --- | --- | --- | --- | --- | --- |
| 1 | 0.21 to 1.52 | 0.90 | 0.56 | 0.997 | Pb 67% |
| 2 | 0.37 to 1.62 | 0.99 | 0.54 | 0.996 | Pb 69% |
| 3 | 0.50 to 1.79 | 0.93 | 0.60 | 0.995 | Pb 76% |
| 4 | 1.44 to 1.86 | 0.82 | 0.54 | 0.994 | Pb 79% |
| 5 | 1.62 to 2.05 | 0.88 | 0.48 | 0.993 | Pb 80% |
| 6 | 1.87 to 2.12 | 1.13 | 0.40 | 0.991 | Pb 79% |
| 7 | 2.02 to 2.27 | 1.15 | 0.26 | 0.990 | Pb 70% |
| 8 | 2.16 to 2.41 | 1.36 | 0.32 | 0.989 | Pb 66% |
| 9 | 2.26 to 2.73 | 1.25 | 0.27 | 0.987 | Pb 52% |
| 10 | 2.46 to 2.95 | 1.28 | 0.31 | 0.985 | Pb 41% |
| 11 | 2.70 to 3.13 | 1.20 | 0.36 | 0.983 | Sr 32% |
| 12 | 2.77 to 3.21 | 1.11 | 0.34 | 0.981 | Sr 33% |
| 13 | 2.89 to 3.43 | 1.05 | 0.23 | 0.979 | Sr 39% |
| 14 | 2.98 to 3.52 | 1.18 | 0.24 | 0.977 | Sr 32% |
| 15 | 3.39 to 3.60 | 1.28 | 0.27 | 0.974 | Sr 26% |
| 16 | 3.50 to 3.77 | 1.05 | 0.30 | 0.972 | Sr 28% |
| 17 | 3.63 to 4.05 | 1.07 | 0.32 | 0.970 | O 34% |
| 18 | 3.82 to 4.16 | 1.18 | 0.26 | 0.967 | Sr 38% |
| 19 | 3.94 to 4.30 | 1.02 | 0.44 | 0.964 | O 38% |
| 20 | 4.20 to 4.51 | 1.07 | 0.29 | 0.960 | O 51% |
| 21 | 4.37 to 4.69 | 1.13 | 0.26 | 0.957 | O 54% |
| 22 | 4.51 to 4.92 | 1.17 | 0.27 | 0.954 | O 57% |
| 23 | 4.77 to 5.10 | 1.31 | 0.37 | 0.950 | O 53% |
| 24 | 4.92 to 5.23 | 1.31 | 0.23 | 0.946 | O 54% |
| 25 | 4.98 to 5.40 | 1.27 | 0.22 | 0.944 | O 50% |
| 26 | 5.23 to 5.62 | 1.51 | 0.21 | 0.940 | O 56% |
| 27 | 5.44 to 5.86 | 1.45 | 0.23 | 0.936 | O 60% |
| 28 | 5.59 to 5.98 | 1.29 | 0.22 | 0.930 | O 60% |
| 29 | 5.84 to 6.21 | 1.24 | 0.20 | 0.926 | O 60% |
| 30 | 6.01 to 6.42 | 0.93 | 0.17 | 0.921 | O 64% |
| 31 | 6.36 to 6.65 | 0.91 | 0.29 | 0.914 | O 69% |
| 32 | 6.54 to 6.88 | 0.72 | 0.23 | 0.910 | O 72% |
| 33 | 6.66 to 7.15 | 0.72 | 0.19 | 0.906 | O 69% |
| 34 | 6.84 to 7.54 | 0.56 | 0.22 | 0.896 | O 80% |
| 35 | 7.25 to 7.86 | 0.71 | 0.19 | 0.886 | O 83% |
| 36 | 7.56 to 8.13 | 0.78 | 0.11 | 0.878 | O 82% |
| 37 | 8.17 to 8.66 | 0.23 | 0.13 | 0.861 | O 88% |
| 38 | 8.50 to 8.80 | 0.46 | 0.11 | 0.855 | O 89% |
| 39 | 8.61 to 9.01 | 0.45 | 0.13 | 0.851 | O 89% |
| 40 | 8.75 to 9.20 | 0.49 | 0.19 | 0.844 | O 88% |
| 41 | 8.99 to 9.36 | 0.59 | 0.12 | 0.838 | O 88% |
| 42 | 9.25 to 9.57 | 0.52 | 0.15 | 0.831 | O 86% |
| 43 | 9.42 to 9.78 | 0.66 | 0.15 | 0.825 | O 88% |
| 44 | 9.65 to 9.94 | 0.63 | 0.11 | 0.820 | O 92% |
| 45 | 9.78 to 10.50 | 0.74 | 0.12 | 0.810 | O 89% |
| 46 | 10.15 to 10.59 | 0.56 | 0.12 | 0.799 | O 92% |
| 47 | 10.78 to 11.11 | 0.27 | 0.06 | 0.779 | O 84% |
| 48 | 10.90 to 11.60 | 0.25 | 0.07 | 0.769 | O 84% |
| 49 | 11.06 to 11.77 | 0.29 | 0.11 | 0.763 | O 85% |
| 50 | 11.56 to 12.01 | 0.26 | 0.05 | 0.752 | O 81% |
| 51 | 11.83 to 12.27 | 0.22 | 0.06 | 0.741 | O 74% |
| 52 | 12.12 to 12.47 | 0.26 | 0.06 | 0.732 | O 71% |
| 53 | 12.82 to 13.05 | 0.16 | 0.01 | 0.709 | O 63% |
| 54 | 13.22 to 13.51 | 0.21 | 0.04 | 0.691 | O 70% |
| 55 | 13.53 to 13.71 | 0.20 | 0.03 | 0.684 | O 70% |
| 56 | 13.68 to 13.89 | 0.21 | 0.05 | 0.677 | O 73% |
| 57 | 13.81 to 14.13 | 0.20 | 0.05 | 0.672 | O 72% |
| 58 | 13.97 to 14.31 | 0.22 | 0.06 | 0.665 | O 78% |
| 59 | 14.16 to 14.65 | 0.14 | 0.04 | 0.652 | O 81% |
| 60 | 14.46 to 14.74 | 0.15 | 0.03 | 0.646 | O 84% |
| 61 | 14.58 to 15.15 | 0.16 | 0.03 | 0.637 | O 81% |
| 62 | 14.73 to 15.30 | 0.14 | 0.03 | 0.632 | O 80% |
| 63 | 14.98 to 15.60 | 0.17 | 0.03 | 0.621 | O 80% |
| 64 | 15.42 to 15.88 | 0.21 | 0.02 | 0.607 | O 83% |
| 65 | 17.09 to 17.39 | 0.18 | 0.02 | 0.550 | O 71% |
| 66 | 17.22 to 17.53 | 0.21 | 0.01 | 0.545 | O 69% |
| 67 | 19.60 to 19.77 | 0.28 | 0.01 | 0.465 | O 81% |
| 68 | 19.88 to 20.06 | 0.33 | 0.00 | 0.456 | O 82% |
| 69 | 20.80 to 21.79 | 0.17 | 0.01 | 0.414 | Si 52% |
| 70 | 21.84 to 22.47 | 0.22 | 0.01 | 0.385 | O 52% |
| 71 | 22.29 to 22.60 | 0.20 | 0.01 | 0.375 | O 55% |
| 72 | 22.52 to 22.95 | 0.20 | 0.01 | 0.369 | O 54% |
| 73 | 26.56 to 26.59 | 0.31 | 0.00 | 0.265 | O 80% |
| 74 | 26.81 to 26.85 | 0.37 | 0.02 | 0.259 | O 76% |
| 75 | 26.91 to 27.01 | 0.44 | 0.01 | 0.256 | O 65% |
| 76 | 27.00 to 27.39 | 0.46 | 0.02 | 0.251 | O 72% |
| 77 | 27.41 to 27.72 | 0.43 | 0.01 | 0.243 | O 70% |
| 78 | 27.58 to 28.02 | 0.37 | 0.02 | 0.238 | O 68% |
| 79 | 28.03 to 28.32 | 0.38 | 0.04 | 0.229 | O 61% |
| 80 | 28.32 to 28.55 | 0.40 | 0.02 | 0.224 | O 60% |
| 81 | 28.51 to 28.75 | 0.36 | 0.05 | 0.219 | O 64% |
| 82 | 28.63 to 28.91 | 0.32 | 0.05 | 0.217 | O 67% |
| 83 | 28.77 to 29.08 | 0.30 | 0.04 | 0.213 | O 69% |
| 84 | 29.07 to 29.30 | 0.25 | 0.03 | 0.208 | O 71% |
| 85 | 29.24 to 29.60 | 0.30 | 0.04 | 0.204 | O 67% |
| 86 | 29.40 to 29.94 | 0.38 | 0.03 | 0.199 | O 62% |
| 87 | 29.73 to 30.27 | 0.35 | 0.04 | 0.193 | O 64% |
| 88 | 30.09 to 30.92 | 0.37 | 0.05 | 0.182 | O 61% |
| 89 | 30.85 to 31.28 | 0.46 | 0.04 | 0.175 | O 57% |
| 90 | 31.02 to 32.26 | 0.43 | 0.06 | 0.164 | O 56% |

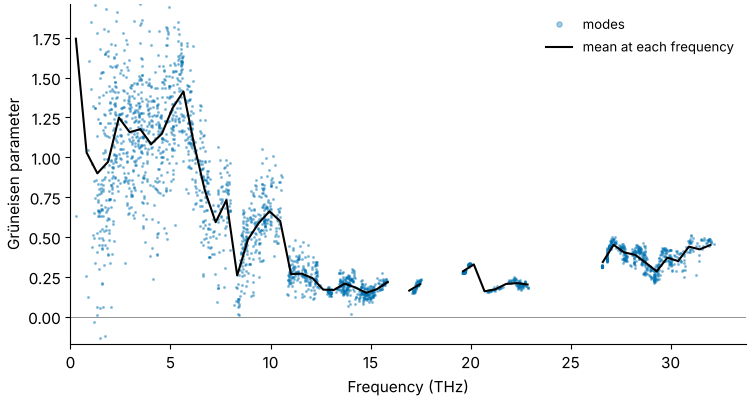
The volume Grüneisen parameters of 2,500 modes of F2 picked at random from the mesh, of which 7 lie outside the plot. A positive one softens as the crystal swells. Modes with a negative one hold 0.3% of the heat capacity at 300 K.

#### Expansion to first order

Warming at a fixed cell builds up a thermal pressure, positive in compression, whose slope with temperature is Σ c·γᵢ/V over the modes, where c is a mode's heat capacity. Letting the cell yield turns that into α = S·Σ c·γ/V. At 300 K, Cv = 2.0899 k per atom and V = 13.798 Å³ per atom, so Cv/V = 2.0911 MPa/K.

| Direction | γ, weighted by heat capacity | Thermal pressure's slope (MPa/K) | α (10⁻⁶/K) |
| --- | --- | --- | --- |
| xx | 0.721 | 1.508 | 6.75 |
| yy | 0.772 | 1.614 | 7.94 |
| zz | 0.737 | 1.540 | 7.93 |
| yz | −0.075 | −0.156 | −11.60 |
| xz | −0.093 | −0.193 | −6.25 |
| xy | −0.115 | −0.241 | −1.77 |

The first three add up to a volume coefficient of 22.6×10⁻⁶/K, and the shears are engineering strains. The tensor's principal values are 0.7, 7.8, 14.1×10⁻⁶/K. Zero-point motion alone swells the static cell by 0.56% in volume. The heat capacity at constant pressure adds T·V·α·C·α, which is 0.0116 k per atom at 300 K.

| T (K) | γ = αBV/Cv | α along a (10⁻⁶/K) | along b | along c | α volume | Volume over the static one (%) | Cp (J/(K mol of atoms)) |
| --- | --- | --- | --- | --- | --- | --- | --- |
| 30 | 1.028 | 0.61 | 0.79 | 1.03 | 3.20 | 0.566 | 1.731 |
| 40 | 1.053 | 1.16 | 1.44 | 1.58 | 5.25 | 0.571 | 2.779 |
| 50 | 1.063 | 1.77 | 2.11 | 2.06 | 7.25 | 0.577 | 3.801 |
| 75 | 1.040 | 3.14 | 3.61 | 2.96 | 11.43 | 0.600 | 6.121 |
| 100 | 0.988 | 4.14 | 4.68 | 3.54 | 14.40 | 0.633 | 8.128 |
| 125 | 0.933 | 4.84 | 5.43 | 3.94 | 16.51 | 0.672 | 9.871 |
| 150 | 0.884 | 5.33 | 5.96 | 4.22 | 18.04 | 0.715 | 11.386 |
| 200 | 0.811 | 5.98 | 6.66 | 4.63 | 20.15 | 0.811 | 13.887 |
| 250 | 0.760 | 6.42 | 7.11 | 4.93 | 21.57 | 0.915 | 15.872 |
| 300 | 0.725 | 6.75 | 7.43 | 5.17 | 22.62 | 1.026 | 17.473 |
| 350 | 0.700 | 7.00 | 7.67 | 5.36 | 23.43 | 1.141 | 18.764 |
| 400 | 0.682 | 7.21 | 7.87 | 5.51 | 24.07 | 1.260 | 19.804 |
| 450 | 0.668 | 7.37 | 8.02 | 5.64 | 24.58 | 1.382 | 20.644 |
| 500 | 0.658 | 7.51 | 8.14 | 5.74 | 24.99 | 1.506 | 21.326 |
| 600 | 0.645 | 7.71 | 8.32 | 5.89 | 25.59 | 1.759 | 22.344 |
| 700 | 0.636 | 7.84 | 8.44 | 5.99 | 25.99 | 2.017 | 23.050 |
| 800 | 0.630 | 7.94 | 8.53 | 6.06 | 26.28 | 2.278 | 23.560 |
| 900 | 0.626 | 8.01 | 8.59 | 6.12 | 26.48 | 2.542 | 23.941 |
| 1000 | 0.623 | 8.06 | 8.64 | 6.16 | 26.63 | 2.808 | 24.237 |

Under 30 K the mesh is too coarse for the few modes that count.

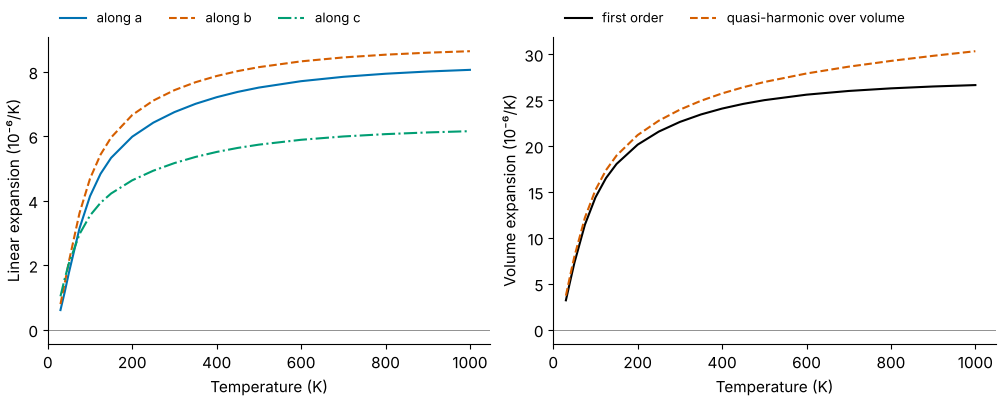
The coefficients of thermal expansion of F2, along the conventional cell's axes to first order (left) and of its volume (right). The quasi-harmonic curve ends where its least free energy leaves the volumes in the fit, or at 1,000 K.

#### The quasi-harmonic approximation over volume

At each of these volumes the cell's shape and the atoms were relaxed in the static potential, and the phonons were calculated again. Energies are in meV per atom, the static one being measured from the static minimum.

| Change (%) | Volume (Å³/atom) | Static energy | Static pressure (GPa) | Lowest mode (THz) | Mean (THz) | Phonons' free energy at 0 K | 300 K | 600 K | 900 K | In the fit |
| --- | --- | --- | --- | --- | --- | --- | --- | --- | --- | --- |
| −3.5 | 13.315 | 3.87 | 2.682 | 0.24 | 13.156 | 81.61 | 52.10 | −31.80 | −150.73 | yes |
| −2.0 | 13.522 | 1.22 | 1.447 | 0.23 | 13.066 | 81.05 | 51.15 | −33.40 | −153.03 | yes |
| −1.0 | 13.660 | 0.30 | 0.697 | 0.22 | 13.009 | 80.70 | 50.53 | −34.45 | −154.55 | yes |
| 0.0 | 13.798 | 0.00 | 0.000 | 0.22 | 12.956 | 80.37 | 49.94 | −35.46 | −156.00 | yes |
| 1.0 | 13.936 | 0.28 | −0.644 | 0.20 | 12.905 | 80.05 | 49.35 | −36.47 | −157.46 | yes |
| 2.0 | 14.074 | 1.10 | −1.238 | 0.18 | 12.855 | 79.75 | 48.75 | −37.52 | −158.98 | yes |
| 3.5 | 14.281 | 3.21 | −2.013 | 0.15 | 12.789 | 79.34 | 47.90 | −39.01 | −161.15 | yes |
| 5.0 | 14.488 | 6.26 | −2.699 | 0.09 | 12.730 | 78.97 | 47.16 | −40.30 | −163.03 | yes |
| 7.0 | 14.764 | 11.58 | −3.443 | 0.08i | 12.662 | 78.55 | 46.18 | −42.05 | −165.57 | no |
| 9.5 | 15.109 | 18.82 | −2.593 | 0.67i | 12.776 | 79.26 | 47.52 | −39.62 | −161.95 | no |

Modes that are imaginary or under 0.1 THz are left out of the sums, and take their entropy with them. So the fit uses the longest run of volumes round the static one in which a real lowest mode keeps a third of its frequency, the share that is left out changes by under 0.05%, the cell relaxed, and the results lie on smooth curves.

The static energy is fitted by a third-order Birch–Murnaghan curve, which gives the calculated pressures within 0.02 GPa, and the phonons' free energy by a parabola, which misses it at 300 K by at most 0.032 meV per atom. Their sum F is least at the equilibrium volume. There B = V·∂²F/∂V², α = (∂s/∂V)/B with s the entropy, and Cp = Cv + T·V·B·α².

| T (K) | Volume (Å³/atom) | B (GPa) | α volume (10⁻⁶/K) | The same to first order | Cp (J/(K mol of atoms)) |
| --- | --- | --- | --- | --- | --- |
| 0 | 13.8752 | 66.0 | 0.0 | 0.0 | 0.000 |
| 50 | 13.8772 | 65.8 | 7.9 | 7.3 | 3.833 |
| 75 | 13.8808 | 65.6 | 12.2 | 11.4 | 6.158 |
| 100 | 13.8857 | 65.4 | 15.2 | 14.4 | 8.164 |
| 125 | 13.8913 | 65.1 | 17.4 | 16.5 | 9.904 |
| 150 | 13.8978 | 64.9 | 19.0 | 18.0 | 11.417 |
| 200 | 13.9115 | 64.4 | 21.2 | 20.1 | 13.915 |
| 250 | 13.9271 | 63.9 | 22.8 | 21.6 | 15.899 |
| 300 | 13.9432 | 63.4 | 24.0 | 22.6 | 17.500 |
| 350 | 13.9602 | 62.9 | 24.9 | 23.4 | 18.790 |
| 400 | 13.9781 | 62.4 | 25.7 | 24.1 | 19.830 |
| 450 | 13.9963 | 61.9 | 26.4 | 24.6 | 20.669 |
| 500 | 14.0150 | 61.4 | 27.0 | 25.0 | 21.350 |
| 600 | 14.0535 | 60.4 | 27.9 | 25.6 | 22.365 |
| 700 | 14.0933 | 59.4 | 28.6 | 26.0 | 23.070 |
| 800 | 14.1341 | 58.4 | 29.3 | 26.3 | 23.579 |
| 900 | 14.1760 | 57.4 | 29.8 | 26.5 | 23.962 |
| 1000 | 14.2185 | 56.4 | 30.3 | 26.6 | 24.259 |

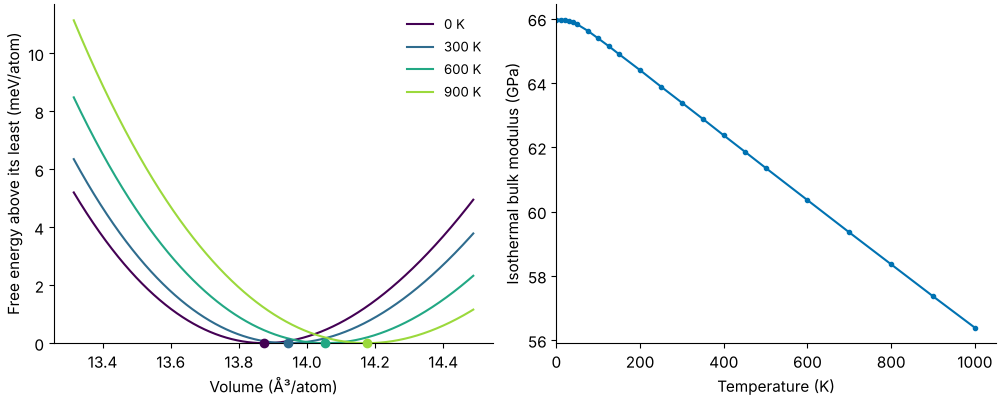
The fitted quasi-harmonic free energy of F2 against volume, each curve measured from its own lowest value, with a dot on each minimum that lies inside the range (left). The bulk modulus is the curvature at the minimum (right).

#### Error bars

The first-order calculation was repeated with a supercell of 1200 atoms, a mesh of 6×6×4 and strains of ±1.0%. Its lowest mode is 0.30 THz. At 300 K the two runs give the following.

| Run | α along a (10⁻⁶/K) | along b | along c | α volume | γ = αBV/Cv | Static B (GPa) | Cp (J/(K mol of atoms)) | Entropy (J/(K mol of atoms)) |
| --- | --- | --- | --- | --- | --- | --- | --- | --- |
| Main | 6.75 | 7.43 | 5.17 | 22.62 | 0.72 | 66.99 | 17.47 | 20.02 |
| Repeated | 6.50 | 7.21 | 4.91 | 22.70 | 0.73 | 67.00 | 17.48 | 20.03 |

The fit over volume was repeated without an outer volume.

| Fit | B (GPa) | α volume (10⁻⁶/K) |
| --- | --- | --- |
| All volumes | 63.39 | 23.96 |
| Without the smallest | 63.75 | 23.92 |
| Without the largest | 63.08 | 24.60 |

| Value | Source | Arithmetic | Change |
| --- | --- | --- | --- |
| Volume expansion, first order (10⁻⁶/K) | supercell, mesh and strain | 22.70 − 22.62 | 0.08 |
| Volume expansion, first order (10⁻⁶/K) | the two theories | 23.96 − 22.62 | 1.34 |
| Volume expansion, quasi-harmonic over volume (10⁻⁶/K) | the two theories | 22.62 − 23.96 | −1.34 |
| Volume expansion, quasi-harmonic over volume (10⁻⁶/K) | the fit's range | 24.60 − 23.96 | 0.64 |
| Grüneisen parameter, αBV/Cv | supercell, mesh and strain | 0.73 − 0.72 | 0.01 |
| Grüneisen parameter, αBV/Cv | the two theories | 1.34 × 0.0320, which is BV/Cv in 10⁶ K | 0.04 |
| Cp (J/(K mol of atoms)) | supercell, mesh and strain | 17.48 − 17.47 | 0.01 |
| Cp (J/(K mol of atoms)) | the expansion's bar | 2 × 1.34/22.62 × 0.10, which is Cp − Cv | 0.01 |
| Vibrational entropy (J/(K mol of atoms)) | supercell, mesh and strain | 20.03 − 20.02 | 0.01 |
| Static bulk modulus (GPa) | supercell, mesh and strain | 67.00 − 66.99 | 0.01 |
| Bulk modulus, quasi-harmonic over volume (GPa) | the fit's range | 63.75 − 63.39 | 0.36 |

A value's bar is the root of the sum of the squares of its changes, and at least one in the last place that is printed.

### The polymorph's values

| At 300 K | Value | Error bar | The bar covers |
| --- | --- | --- | --- |
| Volume expansion, first order (10⁻⁶/K) | 22.6 | ±1.3 | supercell, mesh and strain; the two theories |
| Volume expansion, quasi-harmonic over volume (10⁻⁶/K) | 24.0 | ±1.5 | the two theories; the fit's range |
| Grüneisen parameter, αBV/Cv | 0.72 | ±0.04 | supercell, mesh and strain; the two theories |
| Cp (J/(K mol of atoms)) | 17.47 | ±0.01 | supercell, mesh and strain; the expansion's bar |
| Vibrational entropy (J/(K mol of atoms)) | 20.02 | ±0.01 | supercell, mesh and strain |
| Static bulk modulus (GPa) | 67.0 | ±0.1 | supercell, mesh and strain |
| Bulk modulus, quasi-harmonic over volume (GPa) | 63.4 | ±0.4 | the fit's range |
| Cp (J/(g K)) | 0.384 | ±0.001 | supercell, mesh and strain; the expansion's bar |
| Debye temperature of the hot limit, from the mean square frequency (K) | 994 | not calculated | nothing |

The linear expansion of F2 at 300 K, to first order and in 10⁻⁶/K, is:

| Run | Along a | Along b | Along c | Least principal value | Middle | Greatest |
| --- | --- | --- | --- | --- | --- | --- |
| Main | 6.7 | 7.4 | 5.2 | 0.7 | 7.8 | 14.1 |
| Repeated with other settings | 6.5 | 7.2 | 4.9 | −0.3 | 8.0 | 15.0 |

As a test, six supercells were drawn from the harmonic phonons' own distribution of displacements, with zero-point motion. This is the rms force that the harmonic constants miss in them, as a share of the whole, at the first of 100, 300 and 600 K where it passes 40%. The test's supercell is smaller than the phonons', and has harmonic constants of its own. A large share need not shift an element's mean frequency much.

| T (K) | All atoms of F2 | O | Si | Sr | Cd | Pb |
| --- | --- | --- | --- | --- | --- | --- |
| 600 | 26% | 27% | 23% | 32% | 40% | 42% |

No bar covers anharmonicity beyond the quasi-harmonic level or the functional's error. For Pb in F2 42% of the rms force isn't harmonic at 600 K, so that element's motion is rough from there. No separate long-range electric term is added to the phonons, so the splitting of longitudinal from transverse optical modes is missing at Γ and rough near it. Values above room temperature assume that the phase survives.

## Thermal conductivity of the lattice of polymorph F2

The phonons here are calculated in the learned interatomic potential that was used for the structure search.

Phonons carry heat in two ways. Each mode travels as a particle until it is scattered, which gives κ = Σ c·v·v·τ/V from its heat capacity c, group velocity v and lifetime τ. Where branches lie closer together than their widths, heat also passes between them like a wave. That second part, the coherence, comes from the terms of the Green–Kubo formula that join two different branches at one wave vector, each weighted by a Lorentzian of their difference in frequency with the sum of their widths. It is negligible in simple crystals, but its share grows with temperature, and it can dominate in large or soft cells. Both need the modes' widths, and so the cubic part of the energy.

Polymorph F2's values are those of ordering F2-1 (P1, 30 atoms) alone. It stands for 99% of the weight at 300 K, which is its own and that of any other orderings that weren't calculated and are assigned to it. It is periodic, so disorder among the sites isn't included.

### Polymorph F2

The structure (30 atoms in the primitive cell) is at rest in the potential, and its harmonic constants come from a supercell of 2970 atoms.

#### How anharmonic it is

Six supercells were drawn at each temperature from the harmonic phonons' own distribution of displacements, with zero-point motion and without modes under 0.3 THz. The measure is the rms of the force that the harmonic constants miss, over the rms of the whole force. The test's supercell is smaller than the phonons', and has harmonic constants of its own. Perturbation theory is taken here to be rough where that passes 0.4.

| T (K) | All atoms | O | Si | Sr | Cd | Pb |
| --- | --- | --- | --- | --- | --- | --- |
| 100 | 0.177 | 0.176 | 0.175 | 0.169 | 0.242 | 0.235 |
| 300 | 0.203 | 0.200 | 0.188 | 0.259 | 0.321 | 0.357 |
| 600 | 0.263 | 0.265 | 0.229 | 0.316 | 0.401 | 0.420 |

#### Third-order force constants

Each atom of the primitive cell was moved by ±0.03 Å along each axis, together with each atom within 5.42 Å of it, in a supercell of 120 atoms. That took 49,680 supercells. From the force F on a third atom, Φ = −[F(+,+) − F(+,−) − F(−,+) + F(−,−)]/(4h²), where h is the step. The constants were kept for the 32,736 ordered sets of three atoms, the first in the primitive cell, that all lie within that range of one another. They should not depend on the order of the three, and averaging over the orders changed them by 0.33%. They should also sum to zero over any one atom, since moving the whole crystal costs nothing. The cut-off breaks that rule slightly, and restoring it changed them by 0.50%.

#### Widths

A mode decays into two others, or merges with one, at a rate given by the golden rule, and its width is that rate over 2π. The sum runs over a mesh of 180 wave vectors, of which 92 are distinct, with tetrahedra for the conservation of energy. Natural isotopes add a width that doesn't depend on temperature. Widths here are full widths in THz, and a lifetime is τ = 1/(2π × width). These are the optical modes at Γ. The rule fails for a mode that is wider than its frequency, and overstates the isotopes' width in a flat branch. No separate long-range electric term is added to the phonons, so the splitting of longitudinal from transverse optical modes is missing at Γ and rough near it.

| Mode | THz | Width at 100 K | 300 K | 600 K | From isotopes | Lifetime at 300 K (ps) |
| --- | --- | --- | --- | --- | --- | --- |
| 4 | 1.47 | 0.0083 | 0.0321 | 0.0662 | 0.0000 | 4.96 |
| 5 | 1.69 | 0.0088 | 0.0336 | 0.0693 | 0.0001 | 4.73 |
| 6 | 1.93 | 0.0090 | 0.0346 | 0.0714 | 0.0001 | 4.60 |
| 7 | 2.02 | 0.0147 | 0.0553 | 0.1138 | 0.0001 | 2.87 |
| 8 | 2.20 | 0.0062 | 0.0251 | 0.0523 | 0.0002 | 6.30 |
| 9 | 2.24 | 0.0135 | 0.0528 | 0.1094 | 0.0005 | 2.99 |
| 10 | 2.51 | 0.0135 | 0.0533 | 0.1102 | 0.0001 | 2.98 |
| 11 | 2.71 | 0.0171 | 0.0662 | 0.1370 | 0.0001 | 2.40 |
| 12 | 2.85 | 0.0163 | 0.0639 | 0.1328 | 0.0002 | 2.48 |
| 13 | 2.87 | 0.0170 | 0.0675 | 0.1404 | 0.0004 | 2.34 |
| 14 | 2.97 | 0.0124 | 0.0501 | 0.1045 | 0.0003 | 3.16 |
| 15 | 3.57 | 0.0250 | 0.0874 | 0.1790 | 0.0011 | 1.80 |
| 16 | 3.63 | 0.0325 | 0.1153 | 0.2367 | 0.0028 | 1.35 |
| 17 | 3.78 | 0.0274 | 0.1042 | 0.2158 | 0.0007 | 1.52 |
| 18 | 3.87 | 0.0288 | 0.1090 | 0.2268 | 0.0006 | 1.45 |
| 19 | 4.04 | 0.0411 | 0.1568 | 0.3254 | 0.0004 | 1.01 |
| 20 | 4.21 | 0.0278 | 0.1020 | 0.2110 | 0.0002 | 1.56 |
| 21 | 4.49 | 0.0532 | 0.2036 | 0.4228 | 0.0002 | 0.781 |
| 22 | 4.63 | 0.0412 | 0.1524 | 0.3151 | 0.0002 | 1.04 |
| 23 | 4.88 | 0.0527 | 0.1970 | 0.4073 | 0.0001 | 0.807 |
| 24 | 4.91 | 0.0500 | 0.1717 | 0.3518 | 0.0004 | 0.925 |
| 25 | 5.26 | 0.0449 | 0.1593 | 0.3283 | 0.0025 | 0.984 |
| 26 | 5.34 | 0.0468 | 0.1740 | 0.3611 | 0.0001 | 0.914 |
| 27 | 5.41 | 0.0718 | 0.2688 | 0.5582 | 0.0003 | 0.591 |
| 28 | 5.49 | 0.0463 | 0.1641 | 0.3378 | 0.0004 | 0.968 |
| 29 | 5.83 | 0.0684 | 0.2346 | 0.4818 | 0.0007 | 0.677 |
| 30 | 6.04 | 0.0525 | 0.1730 | 0.3543 | 0.0005 | 0.917 |
| 31 | 6.33 | 0.0558 | 0.1972 | 0.4085 | 0.0002 | 0.806 |
| 32 | 6.54 | 0.0885 | 0.2959 | 0.6070 | 0.0008 | 0.536 |
| 33 | 6.73 | 0.0663 | 0.2129 | 0.4350 | 0.0006 | 0.745 |
| 34 | 7.02 | 0.0971 | 0.3041 | 0.6185 | 0.0004 | 0.523 |
| 35 | 7.36 | 0.0895 | 0.2688 | 0.5443 | 0.0005 | 0.591 |
| 36 | 7.69 | 0.0758 | 0.2304 | 0.4679 | 0.0012 | 0.687 |
| 37 | 8.40 | 0.0868 | 0.2566 | 0.5199 | 0.0006 | 0.619 |
| 38 | 8.61 | 0.0742 | 0.2203 | 0.4503 | 0.0015 | 0.718 |
| 39 | 8.82 | 0.0623 | 0.1829 | 0.3732 | 0.0015 | 0.863 |
| 40 | 8.91 | 0.0843 | 0.2317 | 0.4658 | 0.0006 | 0.685 |
| 41 | 9.13 | 0.0797 | 0.2243 | 0.4512 | 0.0011 | 0.706 |
| 42 | 9.42 | 0.0778 | 0.2209 | 0.4472 | 0.0021 | 0.714 |
| 43 | 9.58 | 0.0676 | 0.1859 | 0.3760 | 0.0015 | 0.849 |
| 44 | 9.67 | 0.0853 | 0.2175 | 0.4327 | 0.0020 | 0.725 |
| 45 | 10.52 | 0.1149 | 0.2842 | 0.5599 | 0.0008 | 0.558 |
| 46 | 10.58 | 0.1209 | 0.3021 | 0.5964 | 0.0001 | 0.527 |
| 47 | 11.00 | 0.0865 | 0.2143 | 0.4269 | 0.0037 | 0.730 |
| 48 | 11.31 | 0.1013 | 0.2399 | 0.4725 | 0.0027 | 0.656 |
| 49 | 11.64 | 0.1121 | 0.2601 | 0.5079 | 0.0011 | 0.610 |
| 50 | 11.78 | 0.1373 | 0.3165 | 0.6195 | 0.0018 | 0.500 |
| 51 | 11.98 | 0.1129 | 0.2650 | 0.5213 | 0.0024 | 0.595 |
| 52 | 12.33 | 0.1067 | 0.2474 | 0.4879 | 0.0036 | 0.634 |
| 53 | 12.82 | 0.0494 | 0.1160 | 0.2337 | 0.0000 | 1.37 |
| 54 | 13.43 | 0.0315 | 0.0881 | 0.1835 | 0.0020 | 1.77 |
| 55 | 13.59 | 0.0436 | 0.1176 | 0.2546 | 0.0142 | 1.21 |
| 56 | 13.85 | 0.0770 | 0.1697 | 0.3371 | 0.0036 | 0.919 |
| 57 | 13.91 | 0.0587 | 0.1318 | 0.2606 | 0.0111 | 1.11 |
| 58 | 14.12 | 0.0752 | 0.1634 | 0.3211 | 0.0053 | 0.943 |
| 59 | 14.14 | 0.0928 | 0.1913 | 0.3691 | 0.0039 | 0.815 |
| 60 | 14.48 | 0.0601 | 0.1355 | 0.2719 | 0.0025 | 1.15 |
| 61 | 14.60 | 0.0538 | 0.1241 | 0.2551 | 0.0052 | 1.23 |
| 62 | 14.80 | 0.0540 | 0.1326 | 0.2729 | 0.0019 | 1.18 |
| 63 | 15.02 | 0.0441 | 0.0997 | 0.2002 | 0.0054 | 1.51 |
| 64 | 15.44 | 0.0629 | 0.1354 | 0.2678 | 0.0016 | 1.16 |
| 65 | 17.27 | 0.0473 | 0.0944 | 0.1855 | 0.0137 | 1.47 |
| 66 | 17.44 | 0.0539 | 0.1073 | 0.2107 | 0.0087 | 1.37 |
| 67 | 19.62 | 0.0881 | 0.1929 | 0.3836 | 0.0224 | 0.739 |
| 68 | 19.89 | 0.0786 | 0.1612 | 0.3167 | 0.0348 | 0.812 |
| 69 | 20.79 | 0.0737 | 0.1526 | 0.3020 | 0.0000 | 1.04 |
| 70 | 22.21 | 0.0594 | 0.1264 | 0.2495 | 0.0184 | 1.10 |
| 71 | 22.47 | 0.0522 | 0.1207 | 0.2423 | 0.0337 | 1.03 |
| 72 | 22.52 | 0.0547 | 0.1167 | 0.2309 | 0.0420 | 1.00 |
| 73 | 26.56 | 0.0648 | 0.1527 | 0.2995 | 0.0535 | 0.772 |
| 74 | 26.81 | 0.0603 | 0.1248 | 0.2367 | 0.0000 | 1.28 |
| 75 | 26.97 | 0.0549 | 0.1232 | 0.2387 | 0.0258 | 1.07 |
| 76 | 27.03 | 0.1692 | 0.2526 | 0.4375 | 0.0192 | 0.586 |
| 77 | 27.72 | 0.0632 | 0.1075 | 0.1933 | 0.0127 | 1.32 |
| 78 | 27.79 | 0.0751 | 0.1298 | 0.2353 | 0.0282 | 1.01 |
| 79 | 28.24 | 0.0664 | 0.1154 | 0.2075 | 0.0959 | 0.753 |
| 80 | 28.37 | 0.0787 | 0.1305 | 0.2312 | 0.0942 | 0.708 |
| 81 | 28.56 | 0.0603 | 0.1087 | 0.1967 | 0.0294 | 1.15 |
| 82 | 28.65 | 0.0978 | 0.1585 | 0.2777 | 0.1193 | 0.573 |
| 83 | 28.75 | 0.0741 | 0.1366 | 0.2477 | 0.0359 | 0.923 |
| 84 | 29.05 | 0.1067 | 0.1706 | 0.2963 | 0.0112 | 0.876 |
| 85 | 29.25 | 0.0648 | 0.1094 | 0.1934 | 0.0247 | 1.19 |
| 86 | 29.35 | 0.0989 | 0.1539 | 0.2652 | 0.0300 | 0.866 |
| 87 | 29.71 | 0.0698 | 0.1204 | 0.2133 | 0.0343 | 1.03 |
| 88 | 30.00 | 0.0901 | 0.1605 | 0.2865 | 0.0260 | 0.853 |
| 89 | 30.85 | 0.0664 | 0.1144 | 0.2013 | 0.0123 | 1.26 |
| 90 | 31.01 | 0.0976 | 0.1615 | 0.2805 | 0.1103 | 0.586 |

Over the whole mesh at 300 K, with the branches numbered by frequency and the means weighted by heat capacity:

| Branch | Mean THz | Heat capacity (kJ/(m³ K)) | Mean speed (km/s) | Mean width (THz) | Particle conductivity (mW/(m K)) |
| --- | --- | --- | --- | --- | --- |
| 1 | 1.21 | 33.1 | 1.268 | 0.0190 | 570.9 |
| 2 | 1.35 | 33.0 | 1.172 | 0.0213 | 336.0 |
| 3 | 1.57 | 33.0 | 0.806 | 0.0305 | 183.6 |
| 4 | 1.70 | 33.1 | 0.474 | 0.0326 | 16.2 |
| 5 | 1.88 | 33.1 | 0.584 | 0.0346 | 31.2 |
| 6 | 2.01 | 33.1 | 0.390 | 0.0355 | 9.1 |
| 7 | 2.15 | 33.0 | 0.423 | 0.0388 | 10.8 |
| 8 | 2.28 | 33.0 | 0.343 | 0.0411 | 6.5 |
| 9 | 2.50 | 32.9 | 0.597 | 0.0539 | 13.9 |
| 10 | 2.68 | 32.8 | 0.582 | 0.0586 | 11.9 |
| 11 | 2.87 | 32.8 | 0.570 | 0.0709 | 9.8 |
| 12 | 3.02 | 32.7 | 0.577 | 0.0717 | 10.1 |
| 13 | 3.19 | 32.6 | 0.573 | 0.0772 | 9.5 |
| 14 | 3.32 | 32.6 | 0.609 | 0.0864 | 10.4 |
| 15 | 3.49 | 32.5 | 0.409 | 0.0960 | 3.8 |
| 16 | 3.62 | 32.4 | 0.388 | 0.1027 | 3.2 |
| 17 | 3.80 | 32.3 | 0.520 | 0.1128 | 5.6 |
| 18 | 3.96 | 32.3 | 0.479 | 0.1105 | 4.5 |
| 19 | 4.13 | 32.2 | 0.564 | 0.1276 | 5.4 |
| 20 | 4.36 | 32.0 | 0.457 | 0.1573 | 3.2 |
| 21 | 4.53 | 31.9 | 0.461 | 0.1647 | 3.1 |
| 22 | 4.71 | 31.8 | 0.552 | 0.1754 | 4.0 |
| 23 | 4.94 | 31.7 | 0.489 | 0.1645 | 3.1 |
| 24 | 5.09 | 31.6 | 0.523 | 0.1721 | 3.4 |
| 25 | 5.22 | 31.5 | 0.468 | 0.1724 | 2.7 |
| 26 | 5.42 | 31.3 | 0.591 | 0.1917 | 3.7 |
| 27 | 5.60 | 31.2 | 0.696 | 0.2043 | 4.7 |
| 28 | 5.85 | 31.0 | 0.480 | 0.2071 | 2.4 |
| 29 | 6.01 | 30.9 | 0.543 | 0.2103 | 2.9 |
| 30 | 6.22 | 30.7 | 0.561 | 0.2203 | 3.0 |
| 31 | 6.52 | 30.5 | 0.445 | 0.2383 | 1.6 |
| 32 | 6.69 | 30.3 | 0.577 | 0.2328 | 3.0 |
| 33 | 6.85 | 30.2 | 0.574 | 0.2238 | 3.1 |
| 34 | 7.23 | 29.9 | 0.916 | 0.3114 | 5.5 |
| 35 | 7.59 | 29.5 | 0.726 | 0.2646 | 3.9 |
| 36 | 7.85 | 29.3 | 0.597 | 0.2771 | 3.1 |
| 37 | 8.44 | 28.7 | 0.600 | 0.2486 | 3.0 |
| 38 | 8.65 | 28.5 | 0.436 | 0.2204 | 1.9 |
| 39 | 8.78 | 28.4 | 0.469 | 0.2237 | 1.9 |
| 40 | 8.99 | 28.2 | 0.614 | 0.2249 | 3.4 |
| 41 | 9.18 | 28.0 | 0.633 | 0.2283 | 3.3 |
| 42 | 9.40 | 27.7 | 0.538 | 0.2458 | 2.2 |
| 43 | 9.60 | 27.5 | 0.510 | 0.2368 | 2.0 |
| 44 | 9.75 | 27.3 | 0.370 | 0.2202 | 1.2 |
| 45 | 10.04 | 27.0 | 0.690 | 0.2593 | 3.2 |
| 46 | 10.36 | 26.7 | 0.478 | 0.2399 | 1.5 |
| 47 | 10.95 | 26.0 | 0.375 | 0.2325 | 1.2 |
| 48 | 11.24 | 25.7 | 0.917 | 0.2586 | 5.3 |
| 49 | 11.40 | 25.5 | 0.903 | 0.2407 | 6.1 |
| 50 | 11.72 | 25.1 | 0.546 | 0.2481 | 2.0 |
| 51 | 12.03 | 24.7 | 0.584 | 0.2726 | 2.1 |
| 52 | 12.28 | 24.4 | 0.419 | 0.2593 | 1.1 |
| 53 | 12.93 | 23.6 | 0.303 | 0.1296 | 1.2 |
| 54 | 13.40 | 23.1 | 0.419 | 0.1307 | 2.2 |
| 55 | 13.61 | 22.8 | 0.238 | 0.1253 | 0.7 |
| 56 | 13.79 | 22.6 | 0.384 | 0.1330 | 1.6 |
| 57 | 13.92 | 22.4 | 0.393 | 0.1450 | 1.5 |
| 58 | 14.12 | 22.2 | 0.461 | 0.1517 | 2.1 |
| 59 | 14.45 | 21.8 | 0.725 | 0.1541 | 6.2 |
| 60 | 14.62 | 21.6 | 0.301 | 0.1467 | 0.9 |
| 61 | 14.87 | 21.2 | 0.777 | 0.1492 | 6.4 |
| 62 | 15.01 | 21.1 | 0.883 | 0.1457 | 8.9 |
| 63 | 15.29 | 20.7 | 0.879 | 0.1716 | 6.6 |
| 64 | 15.67 | 20.3 | 0.469 | 0.1779 | 1.7 |
| 65 | 17.23 | 18.4 | 0.396 | 0.1055 | 1.7 |
| 66 | 17.38 | 18.2 | 0.442 | 0.1203 | 1.9 |
| 67 | 19.67 | 15.5 | 0.206 | 0.2027 | 0.2 |
| 68 | 19.94 | 15.2 | 0.209 | 0.1976 | 0.2 |
| 69 | 21.21 | 13.8 | 1.392 | 0.1706 | 10.9 |
| 70 | 22.15 | 12.8 | 0.847 | 0.1395 | 4.7 |
| 71 | 22.47 | 12.5 | 0.438 | 0.1637 | 0.9 |
| 72 | 22.69 | 12.3 | 0.505 | 0.1357 | 1.9 |
| 73 | 26.58 | 8.8 | 0.042 | 0.7253 | 0.0 |
| 74 | 26.83 | 8.6 | 0.054 | 0.5846 | 0.0 |
| 75 | 26.95 | 8.5 | 0.126 | 0.4439 | 0.0 |
| 76 | 27.17 | 8.4 | 0.525 | 0.1613 | 1.0 |
| 77 | 27.55 | 8.1 | 0.313 | 0.1680 | 0.3 |
| 78 | 27.75 | 7.9 | 0.490 | 0.1714 | 0.8 |
| 79 | 28.19 | 7.6 | 0.313 | 0.2032 | 0.2 |
| 80 | 28.43 | 7.5 | 0.300 | 0.2232 | 0.2 |
| 81 | 28.64 | 7.3 | 0.301 | 0.2040 | 0.2 |
| 82 | 28.75 | 7.2 | 0.377 | 0.1804 | 0.4 |
| 83 | 28.95 | 7.1 | 0.456 | 0.1504 | 0.6 |
| 84 | 29.20 | 6.9 | 0.381 | 0.1750 | 0.4 |
| 85 | 29.39 | 6.8 | 0.515 | 0.1613 | 0.7 |
| 86 | 29.66 | 6.6 | 0.675 | 0.1704 | 1.2 |
| 87 | 30.01 | 6.4 | 0.800 | 0.1647 | 1.6 |
| 88 | 30.62 | 6.1 | 0.914 | 0.1615 | 2.8 |
| 89 | 31.01 | 5.8 | 0.598 | 0.2502 | 0.7 |
| 90 | 31.64 | 5.5 | 1.678 | 0.2306 | 5.1 |

The heat capacity comes to 2.09 MJ/(m³ K), and the last column to 1.43 W/(m K). The mean mode moves at 0.56 km/s and has a width of 0.16 THz, against a mean spacing between branches of 32.26/90 = 0.36 THz. Weighted by the particle conductivity, the median speed is 2.36 km/s, the median lifetime 14 ps and the median mean free path 42 nm.

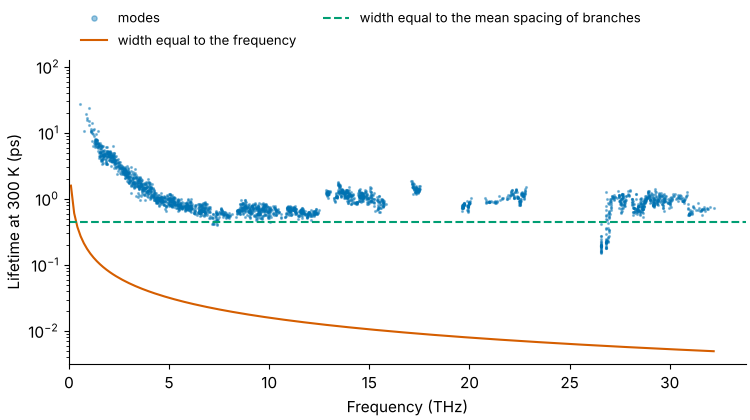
The lifetimes at 300 K of 2,500 modes of F2, picked at random from the mesh's distinct wave vectors. Modes below the dashed line overlap their neighbours, as do some above it where branches crowd. Below the solid line a mode would hardly oscillate, and none of those drawn lies there.

#### The conductivity

Conductivities are in W/(m K). x, y and z are the Cartesian axes in which the conventional cell's unit vectors are a = (1.000, 0.000, 0.000), b = (0.252, 0.968, 0.000), c = (0.355, 0.047, 0.934).

| T (K) | xx | yy | zz | yz | xz | xy | Mean as particles | Mean between branches | Mean in total | Width ÷ frequency, capped at 100%, mean by heat capacity |
| --- | --- | --- | --- | --- | --- | --- | --- | --- | --- | --- |
| 50 | 14.279 | 13.449 | 14.565 | 2.359 | −2.794 | −2.911 | 14.085 | 0.013 | 14.098 | 0.2% |
| 100 | 4.832 | 4.661 | 5.046 | 0.827 | −0.983 | −1.061 | 4.768 | 0.078 | 4.846 | 0.7% |
| 150 | 3.043 | 2.997 | 3.143 | 0.499 | −0.603 | −0.713 | 2.908 | 0.152 | 3.061 | 1.2% |
| 200 | 2.335 | 2.346 | 2.368 | 0.357 | −0.441 | −0.584 | 2.133 | 0.216 | 2.350 | 1.6% |
| 300 | 1.731 | 1.792 | 1.703 | 0.226 | −0.293 | −0.471 | 1.429 | 0.313 | 1.742 | 2.2% |
| 400 | 1.460 | 1.539 | 1.415 | 0.164 | −0.224 | −0.411 | 1.089 | 0.382 | 1.471 | 2.8% |
| 500 | 1.305 | 1.392 | 1.255 | 0.128 | −0.183 | −0.370 | 0.884 | 0.433 | 1.317 | 3.4% |
| 600 | 1.204 | 1.294 | 1.156 | 0.104 | −0.156 | −0.340 | 0.745 | 0.473 | 1.218 | 4.0% |
| 750 | 1.104 | 1.196 | 1.062 | 0.081 | −0.128 | −0.308 | 0.603 | 0.518 | 1.121 | 4.9% |
| 900 | 1.040 | 1.132 | 1.005 | 0.066 | −0.110 | −0.283 | 0.506 | 0.553 | 1.059 | 5.9% |

At 300 K the principal values are 1.28, 1.53 and 2.42, and the terms between branches give 18% of the mean. From 300 to 600 K the mean goes as T to the power −0.52, where particles with a classical heat capacity would give −1. The value at 50 K hangs on few modes, and is the least sure.

With the heat capacity C, the mean conductivity gives the diffusivity κ/C, which sets how fast a change of temperature spreads, and the effusivity √(κC), which sets how much heat a surface takes up.

| T (K) | κ (W/(m K)) | C (MJ/(m³ K)) | Diffusivity (mm²/s) | Effusivity (W √s/(m² K)) |
| --- | --- | --- | --- | --- |
| 100 | 4.85 | 0.976 | 4.97 | 2170 |
| 300 | 1.74 | 2.09 | 0.833 | 1910 |
| 600 | 1.22 | 2.66 | 0.458 | 1800 |

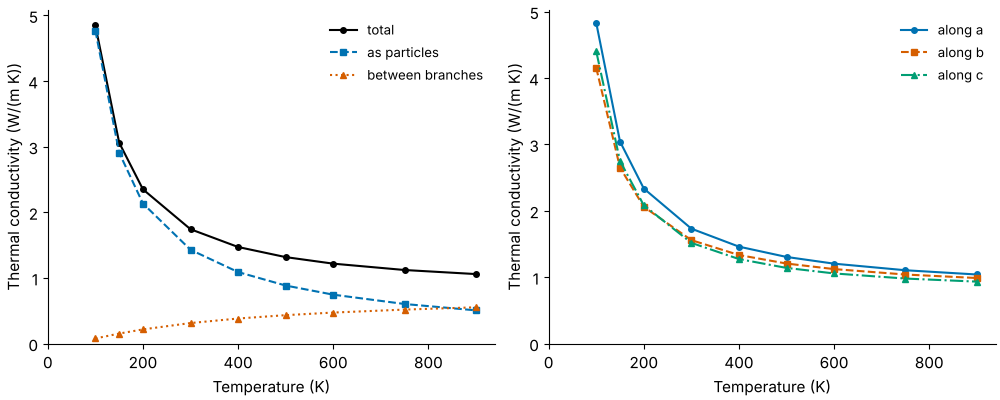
The lattice's thermal conductivity of F2, from the first run (on a mesh, with Lorentzian lines), as the mean over directions with its two parts (left), and in total along the conventional cell's axes (right).

#### Which phonons carry it

| Frequency (THz) | Particle conductivity at 300 K (mW/(m K)) |
| --- | --- |
| 0.00 to 1.61 | 1089.2 |
| 1.61 to 3.22 | 129.4 |
| 3.22 to 4.83 | 44.0 |
| 4.83 to 6.44 | 26.0 |
| 6.44 to 8.05 | 20.1 |
| 8.05 to 9.66 | 17.2 |
| 9.66 to 11.27 | 12.5 |
| 11.27 to 12.88 | 11.8 |
| 12.88 to 14.49 | 14.7 |
| 14.49 to 16.10 | 25.2 |
| 16.10 to 17.71 | 3.7 |
| 17.71 to 19.32 | 0.0 |
| 19.32 to 20.93 | 0.5 |
| 20.93 to 22.54 | 16.3 |
| 22.54 to 24.15 | 2.0 |
| 24.15 to 25.76 | 0.0 |
| 25.76 to 27.37 | 1.0 |
| 27.37 to 28.98 | 2.5 |
| 28.98 to 30.59 | 6.1 |
| 30.59 to 32.20 | 6.6 |

| Mean free path up to (nm) | Share of the particle conductivity |
| --- | --- |
| 0.24 | 0.3% |
| 0.48 | 2.6% |
| 0.96 | 8.9% |
| 1.9 | 16.1% |
| 3.9 | 22.0% |
| 7.7 | 26.0% |
| 15 | 31.2% |
| 31 | 42.6% |
| 62 | 64.8% |
| 124 | 81.4% |
| 247 | 87.1% |

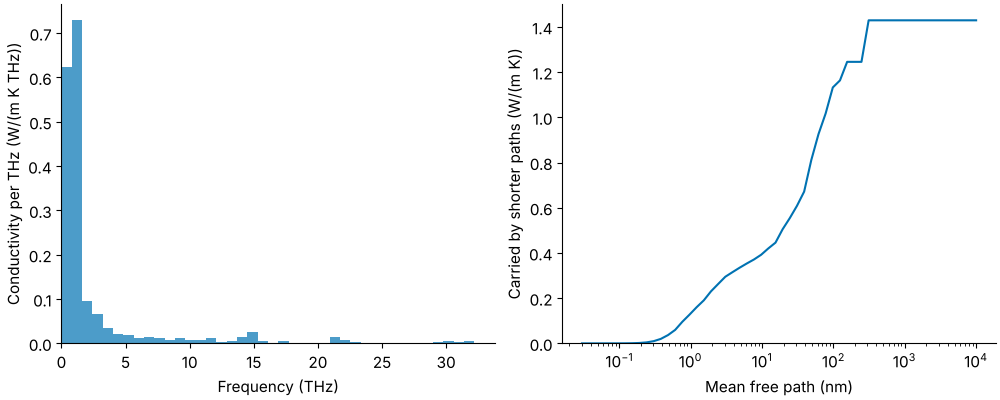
Which phonons of F2 carry the particle part of the conductivity at 300 K, by frequency (left) and accumulated over mean free path (right). Half of it comes from under 1.0 THz, and half from paths shorter than 42 nm.

Walls a distance L apart add a rate of about v/L to each mode. This is the mean conductivity with them, taking the terms between branches as unchanged, beside that of an isotopically pure crystal.

| T (K) | Large crystal | L = 10 nm | L = 30 nm | L = 100 nm | L = 1,000 nm | No isotopes |
| --- | --- | --- | --- | --- | --- | --- |
| 100 | 4.85 | 0.756 | 1.27 | 2.11 | 3.96 | 4.86 |
| 300 | 1.74 | 0.808 | 1.03 | 1.31 | 1.66 | 1.75 |
| 600 | 1.22 | 0.829 | 0.952 | 1.08 | 1.20 | 1.22 |

#### Convergence

At 300 K, as means over directions in W/(m K):

| Run | Wave vectors | Range of the constants (Å) | As particles | Between branches | Total |
| --- | --- | --- | --- | --- | --- |
| Main | 180 | 5.42 | 1.429 | 0.313 | 1.742 |
| Coarser mesh | 75 | 5.42 | 1.251 | 0.318 | 1.570 |
| Coarser mesh and shorter range | 75 | 4.44 | 1.143 | 0.322 | 1.465 |

The runs' differences give an error bar on the mean at 300 K. Where the finer mesh gives more, what a mesh misses is taken to go as its spacing.

| Source | Arithmetic | Change (W/(m K)) |
| --- | --- | --- |
| Mesh, carried on to an endless one | (1.742 − 1.570)/(∛(180/75) − 1) | 0.508 |
| Range of the constants | 1.465 − 1.570 | −0.105 |

The root of the sum of their squares is 0.519 W/(m K).

A finite mesh misses the longest sound waves, and relaxation times treat collisions that keep the crystal momentum as if they resisted the flow. Both tend to make the value too low, and leaving out four-phonon scattering and defects makes it too high.

### The polymorph's values

At 300 K the mean is 1.7 ± 0.5 W/(m K). That bar is the mean's alone, and covers the mesh and the range of the third-order constants, but those constants weren't tested against DFT for F2. It doesn't cover the harmonic supercell's size, four-phonon scattering, the shift of frequencies with temperature or defects, which may matter more.

At 300 K F2 conducts 1.73, 1.56 and 1.52 W/(m K) along its conventional axes a, b and c. Half of its particle part comes from mean free paths under 42 nm, and grains of 30 nm would bring the mean down to 1.03 W/(m K).

For Pb in F2 42% of the rms force isn't harmonic at 600 K, so that element's motion is rough from there. No separate long-range electric term is added to the phonons, so the splitting of longitudinal from transverse optical modes is missing at Γ and rough near it. The values are for a perfect crystal, and assume that the phase survives at each temperature.

The mesh misses the longest sound waves, which its part of the bar doesn't cover. In other structures that left the conductivity too low as a rule, most of all when cold.

By direction the mesh's error is larger. At 300 K, the run with sampled wave vectors gives 2.10 ± 0.17, 2.09 ± 0.17 and 1.8 ± 0.3 W/(m K) along a, b and c of F2, against 1.73, 1.56 and 1.52.

## Powder patterns and thermal motion of polymorph F2

DFT here is VASP in r²SCAN+rVV10.

The phonons here are calculated in the learned interatomic potential that was used for the structure search.

A powder pattern is how a laboratory would recognise the phase. The lines' places follow from the cell by Bragg's law, λ = 2d sin θ, and their strengths from the structure factor F = Σ f·exp(−2π² g·U·g)·exp(2πi g·r), summed over the atoms. Here g is the reciprocal vector of length 1/d, r an atom's place, U its tensor of mean square displacements, and f its scattering strength. For X-rays f starts at the atomic number and falls with sin θ/λ, and for neutrons it's a fixed length, which doesn't grow with the atomic number. Both come from standard tables for neutral, natural atoms. The wavelength is set to λ = 1.5406 Å (copper Kα₁) throughout.

Polymorph F2's values are those of ordering F2-1 (P1, 30 atoms) alone. It stands for 99% of the weight at 300 K, which is its own and that of any other orderings that weren't calculated and are assigned to it. It is periodic, so disorder among the sites isn't included.

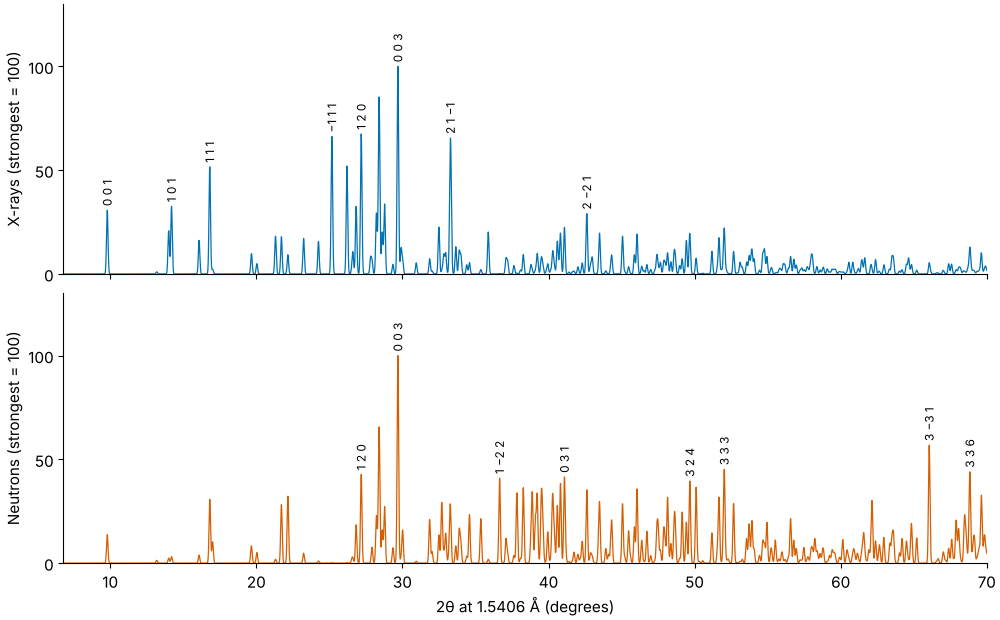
The calculated powder pattern of F2, for X-rays (top) and neutrons (bottom). Lines are given a full width of 0.12°, and some strong peaks are labelled, in the conventional cell of F2, by the reflection that adds the most at their top.

### Polymorph F2

DFT's static cell, in P1, has a = 6.893, b = 6.916 and c = 9.613 Å, with α = 82.4°, β = 69.4° and γ = 75.5°. The thermal strain comes from the learned potential's phonons in twelve strained cells. To first order it is the elastic compliance times Σ E·γ/V, where E is a mode's energy with its zero-point part, γ its Grüneisen tensor and V the volume. At 300 K that gives 0.32%, 0.33% and 0.24% along a, b and c. The cell then has a = 6.915, b = 6.938 and c = 9.637 Å, with α = 82.6°, β = 69.5° and γ = 75.5°, which is 1.0% larger in volume. The fractional coordinates are left as DFT's.

#### Thermal motion

An atom of mass m has U = Σ E·e·e*/(m·ω²), averaged over the mesh's wave vectors and summed over the branches, where E is a mode's energy with its zero-point part and e the atom's part of its eigenvector. These come from the learned potential's harmonic phonons, on a mesh of 10×8×6. A finite mesh misses a little of the longest waves' motion. At 300 K the distinct sites have the following, in Å², with B = 8π²U for the mean.

| Element and Wyckoff letter | x | y | z | Least U | Middle | Greatest | Mean U | B |
| --- | --- | --- | --- | --- | --- | --- | --- | --- |
| O a | 0.4280 | 0.0197 | 0.3215 | 0.0052 | 0.0101 | 0.0119 | 0.0091 | 0.72 |
| O a | 0.4234 | 0.7312 | 0.1752 | 0.0071 | 0.0097 | 0.0160 | 0.0110 | 0.87 |
| O a | 0.8420 | 0.3333 | 0.1650 | 0.0075 | 0.0094 | 0.0146 | 0.0105 | 0.83 |
| O a | 0.0572 | 0.6153 | 0.0467 | 0.0067 | 0.0072 | 0.0169 | 0.0103 | 0.81 |
| O a | 0.1071 | 0.8910 | 0.8331 | 0.0058 | 0.0089 | 0.0094 | 0.0080 | 0.63 |
| O a | 0.7412 | 0.9146 | 0.0543 | 0.0064 | 0.0074 | 0.0168 | 0.0102 | 0.81 |
| O a | 0.5768 | 0.8931 | 0.6512 | 0.0072 | 0.0092 | 0.0121 | 0.0095 | 0.75 |
| O a | 0.9582 | 0.9732 | 0.5387 | 0.0052 | 0.0100 | 0.0116 | 0.0089 | 0.70 |
| O a | 0.3021 | 0.6175 | 0.5481 | 0.0053 | 0.0102 | 0.0110 | 0.0088 | 0.70 |
| O a | 0.0830 | 0.3997 | 0.3008 | 0.0053 | 0.0121 | 0.0144 | 0.0106 | 0.84 |
| O a | 0.7363 | 0.6837 | 0.2947 | 0.0064 | 0.0075 | 0.0169 | 0.0103 | 0.81 |
| O a | 0.6082 | 0.2699 | 0.5444 | 0.0060 | 0.0069 | 0.0133 | 0.0087 | 0.69 |
| O a | 0.2920 | 0.1181 | 0.9865 | 0.0064 | 0.0103 | 0.0120 | 0.0096 | 0.76 |
| O a | 0.6849 | 0.1337 | 0.7917 | 0.0058 | 0.0067 | 0.0140 | 0.0088 | 0.70 |
| O a | 0.8530 | 0.6372 | 0.8458 | 0.0065 | 0.0100 | 0.0110 | 0.0092 | 0.73 |
| O a | 0.1900 | 0.2783 | 0.6450 | 0.0072 | 0.0095 | 0.0122 | 0.0096 | 0.76 |
| O a | 0.3708 | 0.4348 | 0.7958 | 0.0061 | 0.0068 | 0.0167 | 0.0099 | 0.78 |
| O a | 0.5293 | 0.3702 | 0.0119 | 0.0051 | 0.0095 | 0.0103 | 0.0083 | 0.66 |
| Si a | 0.5772 | 0.8399 | 0.2149 | 0.0046 | 0.0066 | 0.0085 | 0.0066 | 0.52 |
| Si a | 0.9400 | 0.7627 | 0.9326 | 0.0054 | 0.0062 | 0.0064 | 0.0060 | 0.47 |
| Si a | 0.7100 | 0.0632 | 0.6270 | 0.0046 | 0.0059 | 0.0072 | 0.0059 | 0.46 |
| Si a | 0.9322 | 0.5048 | 0.2048 | 0.0048 | 0.0067 | 0.0089 | 0.0068 | 0.54 |
| Si a | 0.4583 | 0.2573 | 0.9097 | 0.0048 | 0.0059 | 0.0063 | 0.0057 | 0.45 |
| Si a | 0.3668 | 0.4037 | 0.6292 | 0.0048 | 0.0059 | 0.0074 | 0.0060 | 0.48 |
| Sr a | 0.9425 | 0.2440 | 0.9084 | 0.0067 | 0.0081 | 0.0091 | 0.0080 | 0.63 |
| Sr a | 0.4328 | 0.7436 | 0.9147 | 0.0069 | 0.0079 | 0.0082 | 0.0077 | 0.61 |
| Cd a | 0.2831 | 0.9465 | 0.5823 | 0.0067 | 0.0077 | 0.0084 | 0.0076 | 0.60 |
| Pb a | 0.4574 | 0.3873 | 0.2685 | 0.0071 | 0.0079 | 0.0079 | 0.0076 | 0.60 |
| Pb a | 0.9440 | 0.6111 | 0.5749 | 0.0089 | 0.0099 | 0.0108 | 0.0099 | 0.78 |
| Pb a | 0.0972 | 0.0539 | 0.2600 | 0.0085 | 0.0094 | 0.0110 | 0.0096 | 0.76 |

| T (K) | Mean U of O | Mean U of Si | Mean U of Sr | Mean U of Cd | Mean U of Pb |
| --- | --- | --- | --- | --- | --- |
| 0 | 0.0034 | 0.0018 | 0.0016 | 0.0014 | 0.0012 |
| 100 | 0.0046 | 0.0028 | 0.0030 | 0.0028 | 0.0032 |
| 200 | 0.0069 | 0.0044 | 0.0054 | 0.0052 | 0.0061 |
| 300 | 0.0095 | 0.0062 | 0.0078 | 0.0076 | 0.0090 |
| 400 | 0.0123 | 0.0080 | 0.0104 | 0.0100 | 0.0120 |
| 600 | 0.0179 | 0.0117 | 0.0155 | 0.0150 | 0.0180 |
| 900 | 0.0265 | 0.0174 | 0.0231 | 0.0224 | 0.0270 |

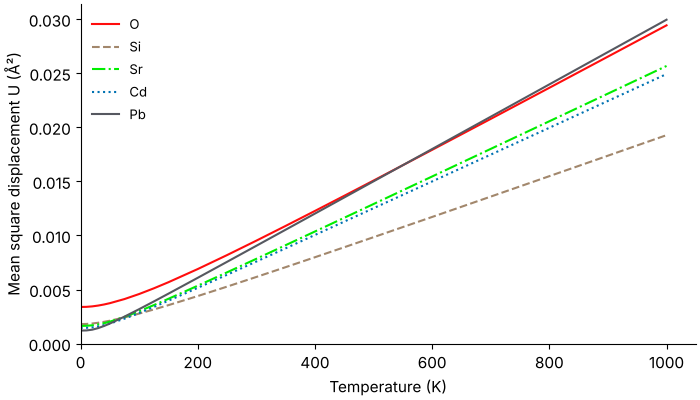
The harmonic mean square displacement along one direction in F2, averaged over directions and over each element's atoms. What remains at 0 K is zero-point motion.

#### The strongest X-ray line, worked through

For 0 0 3, d = 3.0066 Å, so 2θ = 29.69° and sin θ/λ = 0.1663 per Å. Each element's sum is over its atoms in the calculated cell of 30, and holds their phases and thermal factors.

| Element | f (electrons) | Sum, real part | Imaginary part |
| --- | --- | --- | --- |
| O | 6.20 | 0.049 | −1.700 |
| Si | 10.38 | 0.290 | −4.662 |
| Sr | 31.45 | −0.190 | −1.954 |
| Cd | 40.95 | −0.018 | −0.983 |
| Pb | 72.27 | 0.364 | −2.851 |

Adding f times each sum gives |F| = 367.4 electrons. The line's strength is |F|² times the number of equivalent reflections, 2, times the Lorentz and polarisation factor (1 + cos²2θ)/(sin²θ·cos θ) = 27.7. Neutrons have the same form without the factor 1 + cos²2θ.

#### Lines

From 2θ = 3.1° to 70°, 322 distinct reflections reach 1% of the strongest for X-rays or for neutrons. These are the 150 strongest. Reflections that overlap are listed apart.

| h k l | d (Å) | 2θ (°) | Equivalents | X-ray F (electrons) | X-ray strength (strongest = 100) | Neutron F (fm) | Neutron strength (strongest = 100) |
| --- | --- | --- | --- | --- | --- | --- | --- |
| 0 0 1 | 9.0197 | 9.80 | 2 | 65.0 | 30.7 | 9.4 | 13.7 |
| 1 0 0 | 6.3193 | 14.00 | 2 | 76.7 | 20.8 | 5.6 | 2.4 |
| 1 0 1 | 6.2334 | 14.20 | 2 | 97.5 | 32.6 | 6.5 | 3.1 |
| 0 1 1 | 5.5060 | 16.08 | 2 | 78.0 | 16.2 | 8.1 | 3.8 |
| 0 1 −1 | 5.2708 | 16.81 | 2 | 91.9 | 20.5 | 5.8 | 1.8 |
| 1 1 1 | 5.2675 | 16.82 | 2 | 113.6 | 31.3 | 23.2 | 29.0 |
| 1 1 0 | 5.2094 | 17.01 | 2 | 30.5 | 2.2 | 14.0 | 10.3 |
| 0 0 2 | 4.5099 | 19.67 | 2 | 74.3 | 9.7 | 13.8 | 7.6 |
| 1 −1 0 | 4.1655 | 21.31 | 2 | 110.6 | 18.2 | 7.4 | 1.9 |
| 1 1 2 | 4.0888 | 21.72 | 2 | 103.4 | 15.3 | 28.7 | 26.9 |
| 1 1 −1 | 4.0083 | 22.16 | 2 | 82.0 | 9.2 | 32.0 | 32.2 |
| 0 1 2 | 3.8248 | 23.24 | 2 | 117.3 | 17.1 | 13.0 | 4.8 |
| 0 1 −2 | 3.6668 | 24.25 | 2 | 117.2 | 15.6 | 6.3 | 1.0 |
| −1 1 1 | 3.5352 | 25.17 | 2 | 250.9 | 66.2 | 2.9 | 0.2 |
| 1 −1 2 | 3.3978 | 26.21 | 2 | 232.0 | 52.0 | 2.9 | 0.2 |
| 2 0 1 | 3.3470 | 26.61 | 2 | 92.8 | 8.0 | 7.0 | 1.1 |
| 1 2 1 | 3.3197 | 26.83 | 2 | 188.1 | 32.5 | 29.1 | 18.5 |
| 1 2 0 | 3.2782 | 27.18 | 2 | 274.7 | 67.5 | 44.9 | 42.8 |
| 1 0 −2 | 3.2042 | 27.82 | 2 | 93.1 | 7.4 | 3.3 | 0.2 |
| 0 2 1 | 3.1931 | 27.92 | 2 | 83.4 | 5.9 | 19.5 | 7.7 |
| 2 0 0 | 3.1597 | 28.22 | 2 | 187.6 | 29.1 | 33.8 | 22.6 |
| 2 1 2 | 3.1411 | 28.39 | 2 | 248.6 | 50.4 | 44.0 | 37.8 |
| 2 1 0 | 3.1375 | 28.42 | 2 | 219.0 | 39.0 | 39.7 | 30.7 |
| 2 0 2 | 3.1167 | 28.62 | 2 | 157.9 | 20.0 | 28.7 | 15.9 |
| 0 2 −1 | 3.0994 | 28.78 | 2 | 205.9 | 33.6 | 37.8 | 27.2 |
| 1 1 3 | 3.0405 | 29.35 | 2 | 77.7 | 4.6 | 20.1 | 7.4 |
| 0 0 3 | 3.0066 | 29.69 | 2 | 367.4 | 100.0 | 74.6 | 100.0 |
| 1 1 −2 | 2.9851 | 29.91 | 2 | 128.1 | 12.0 | 11.5 | 2.3 |
| 1 2 2 | 2.9747 | 30.02 | 2 | 93.0 | 6.3 | 29.9 | 15.8 |
| −1 1 2 | 2.8063 | 31.86 | 2 | 107.5 | 7.4 | 36.5 | 21.0 |
| 0 1 3 | 2.7917 | 32.03 | 2 | 48.1 | 1.5 | 18.7 | 5.5 |
| 0 2 2 | 2.7530 | 32.50 | 2 | 192.3 | 22.6 | 29.9 | 13.6 |
| 2 2 1 | 2.7370 | 32.69 | 2 | 23.3 | 0.3 | 43.4 | 28.3 |
| 1 −2 0 | 2.7255 | 32.83 | 2 | 124.1 | 9.2 | 18.4 | 5.0 |
| 2 0 −1 | 2.7151 | 32.96 | 2 | 129.2 | 9.9 | 31.0 | 14.2 |
| 1 −1 3 | 2.6921 | 33.25 | 2 | 158.7 | 14.6 | 29.3 | 12.4 |
| 2 1 3 | 2.6908 | 33.27 | 2 | 187.0 | 20.3 | 14.5 | 3.0 |
| 1 −2 1 | 2.6888 | 33.30 | 2 | 168.7 | 16.5 | 31.3 | 14.2 |
| 2 1 −1 | 2.6863 | 33.33 | 2 | 206.1 | 24.5 | 8.6 | 1.1 |
| 2 0 3 | 2.6611 | 33.65 | 2 | 152.2 | 13.1 | 24.2 | 8.3 |
| 2 −1 0 | 2.6431 | 33.89 | 2 | 139.4 | 10.8 | 33.3 | 15.6 |
| 0 2 −2 | 2.6354 | 33.99 | 2 | 61.4 | 2.1 | 21.9 | 6.7 |
| 2 2 2 | 2.6338 | 34.01 | 2 | 110.3 | 6.7 | 16.1 | 3.6 |
| 2 −1 2 | 2.5912 | 34.59 | 2 | 101.8 | 5.5 | 41.6 | 23.4 |
| −1 2 1 | 2.5359 | 35.37 | 2 | 64.5 | 2.1 | 40.7 | 21.4 |
| 1 2 3 | 2.5011 | 35.88 | 2 | 202.7 | 20.2 | 12.1 | 1.8 |
| 1 −2 2 | 2.4499 | 36.65 | 2 | 22.3 | 0.2 | 58.1 | 41.0 |
| 1 0 −3 | 2.4221 | 37.09 | 2 | 125.5 | 7.2 | 31.1 | 11.5 |
| 1 2 −2 | 2.4152 | 37.20 | 2 | 115.6 | 6.1 | 20.1 | 4.8 |
| −2 1 1 | 2.3761 | 37.83 | 2 | 29.6 | 0.4 | 54.4 | 33.9 |
| 1 1 4 | 2.3498 | 38.27 | 2 | 147.7 | 9.3 | 56.9 | 36.4 |
| 2 2 −1 | 2.3194 | 38.79 | 2 | 102.2 | 4.3 | 31.5 | 10.9 |
| 1 1 −3 | 2.3138 | 38.89 | 2 | 58.4 | 1.4 | 54.5 | 32.4 |
| 2 −1 3 | 2.3020 | 39.10 | 2 | 62.5 | 1.6 | 44.0 | 20.9 |
| 1 3 1 | 2.2951 | 39.22 | 2 | 147.8 | 8.8 | 54.1 | 31.4 |
| 3 1 1 | 2.2798 | 39.50 | 2 | 121.1 | 5.8 | 46.6 | 23.0 |
| 3 1 2 | 2.2764 | 39.56 | 2 | 97.0 | 3.7 | 42.2 | 18.8 |
| 1 3 0 | 2.2724 | 39.63 | 2 | 83.9 | 2.8 | 31.9 | 10.8 |
| 0 0 4 | 2.2549 | 39.95 | 2 | 110.7 | 4.8 | 38.0 | 15.0 |
| 2 1 4 | 2.2391 | 40.24 | 2 | 39.2 | 0.6 | 29.4 | 8.9 |
| 0 3 0 | 2.2372 | 40.28 | 2 | 138.0 | 7.3 | 40.8 | 17.0 |
| 2 1 −2 | 2.2352 | 40.32 | 2 | 101.4 | 3.9 | 33.3 | 11.3 |
| −1 2 2 | 2.2307 | 40.40 | 2 | 92.9 | 3.3 | 34.8 | 12.3 |
| 3 0 1 | 2.2202 | 40.60 | 2 | 204.0 | 15.6 | 52.3 | 27.7 |
| 3 0 2 | 2.2088 | 40.82 | 2 | 226.6 | 19.0 | 61.8 | 38.2 |
| 0 3 1 | 2.1949 | 41.09 | 2 | 248.3 | 22.5 | 64.2 | 40.8 |
| 1 −2 3 | 2.1345 | 42.31 | 2 | 124.6 | 5.3 | 33.4 | 10.5 |
| 2 −2 1 | 2.1194 | 42.63 | 2 | 280.2 | 26.3 | 60.8 | 34.3 |
| 3 2 1 | 2.1020 | 42.99 | 2 | 152.2 | 7.6 | 18.3 | 3.1 |
| 2 −2 0 | 2.0828 | 43.41 | 2 | 50.9 | 0.8 | 25.6 | 5.9 |
| 1 2 4 | 2.0793 | 43.49 | 2 | 199.9 | 12.8 | 50.4 | 22.7 |
| 2 3 2 | 2.0790 | 43.49 | 2 | 134.2 | 5.8 | 11.2 | 1.1 |
| −2 1 2 | 2.0598 | 43.92 | 2 | 68.9 | 1.5 | 28.3 | 7.0 |
| 2 2 4 | 2.0444 | 44.27 | 2 | 22.4 | 0.2 | 31.5 | 8.6 |
| 0 3 2 | 2.0416 | 44.33 | 2 | 149.1 | 6.8 | 43.2 | 16.1 |
| 1 2 −3 | 2.0101 | 45.07 | 2 | 247.7 | 18.2 | 58.3 | 28.6 |
| 3 2 0 | 1.9927 | 45.48 | 2 | 110.3 | 3.5 | 43.1 | 15.4 |
| 1 −3 0 | 1.9764 | 45.88 | 2 | 161.0 | 7.4 | 40.3 | 13.2 |
| 3 −1 1 | 1.9697 | 46.04 | 2 | 138.6 | 5.4 | 37.2 | 11.2 |
| 0 3 −2 | 1.9688 | 46.07 | 2 | 223.7 | 14.1 | 55.9 | 25.3 |
| 3 −1 2 | 1.9561 | 46.38 | 2 | 112.8 | 3.5 | 30.8 | 7.6 |
| 2 3 3 | 1.9422 | 46.73 | 2 | 94.2 | 2.4 | 39.8 | 12.5 |
| 3 0 −1 | 1.9158 | 47.42 | 2 | 182.0 | 8.7 | 45.1 | 15.7 |
| 0 2 4 | 1.9124 | 47.51 | 2 | 102.0 | 2.7 | 45.2 | 15.7 |
| 1 3 −2 | 1.9068 | 47.66 | 2 | 136.6 | 4.9 | 27.8 | 5.9 |
| 2 3 −1 | 1.8979 | 47.89 | 2 | 149.7 | 5.8 | 45.6 | 15.7 |
| 1 1 5 | 1.8944 | 47.98 | 2 | 79.6 | 1.6 | 30.9 | 7.2 |
| 2 0 −3 | 1.8886 | 48.14 | 2 | 176.4 | 7.9 | 53.3 | 21.3 |
| 2 −2 3 | 1.8878 | 48.16 | 2 | 96.7 | 2.4 | 38.2 | 10.9 |
| 3 0 4 | 1.8802 | 48.37 | 2 | 152.4 | 5.9 | 35.6 | 9.5 |
| 2 1 5 | 1.8719 | 48.60 | 2 | 194.4 | 9.4 | 47.1 | 16.4 |
| 2 1 −3 | 1.8689 | 48.68 | 2 | 163.0 | 6.6 | 39.7 | 11.6 |
| 2 0 5 | 1.8522 | 49.15 | 2 | 171.0 | 7.1 | 57.9 | 24.3 |
| −1 1 4 | 1.8422 | 49.43 | 2 | 258.6 | 16.0 | 52.4 | 19.7 |
| 1 −2 4 | 1.8351 | 49.64 | 2 | 154.1 | 5.6 | 29.1 | 6.0 |
| 3 2 4 | 1.8340 | 49.67 | 2 | 176.6 | 7.4 | 49.2 | 17.2 |
| 0 2 −4 | 1.8334 | 49.69 | 2 | 170.6 | 6.9 | 49.3 | 17.3 |
| 3 3 2 | 1.8191 | 50.11 | 2 | 170.0 | 6.7 | 68.6 | 33.0 |
| 1 −1 5 | 1.7832 | 51.18 | 2 | 221.6 | 10.9 | 46.3 | 14.5 |
| −2 1 3 | 1.7710 | 51.56 | 2 | 116.8 | 3.0 | 30.2 | 6.1 |
| −2 2 2 | 1.7676 | 51.67 | 2 | 280.7 | 17.1 | 68.1 | 30.9 |
| 2 3 4 | 1.7583 | 51.96 | 2 | 95.2 | 1.9 | 30.4 | 6.1 |
| 0 3 −3 | 1.7569 | 52.01 | 2 | 166.7 | 5.9 | 45.7 | 13.8 |
| 3 3 3 | 1.7558 | 52.04 | 2 | 241.8 | 12.5 | 67.8 | 30.3 |
| 3 3 0 | 1.7365 | 52.67 | 2 | 228.2 | 10.8 | 66.7 | 28.7 |
| 2 −1 5 | 1.7100 | 53.55 | 2 | 62.9 | 0.8 | 40.2 | 10.2 |
| 3 0 −2 | 1.7047 | 53.73 | 2 | 206.8 | 8.5 | 54.8 | 18.8 |
| 2 −2 4 | 1.6989 | 53.92 | 2 | 229.0 | 10.3 | 55.7 | 19.3 |
| 2 4 1 | 1.6777 | 54.66 | 2 | 211.2 | 8.5 | 30.1 | 5.5 |
| 4 2 2 | 1.6743 | 54.78 | 2 | 240.7 | 11.0 | 30.8 | 5.8 |
| 3 0 5 | 1.6696 | 54.95 | 2 | 210.5 | 8.4 | 57.0 | 19.6 |
| −1 2 4 | 1.6538 | 55.52 | 2 | 35.5 | 0.2 | 42.8 | 10.9 |
| 0 3 4 | 1.6256 | 56.57 | 2 | 218.2 | 8.4 | 61.0 | 21.5 |
| 0 2 5 | 1.6200 | 56.78 | 2 | 158.9 | 4.4 | 43.0 | 10.6 |
| 3 3 −1 | 1.6153 | 56.96 | 2 | 155.4 | 4.2 | 35.2 | 7.1 |
| 2 0 −4 | 1.6021 | 57.48 | 2 | 88.2 | 1.3 | 36.5 | 7.5 |
| 2 1 −4 | 1.5870 | 58.07 | 2 | 187.0 | 5.8 | 30.0 | 5.0 |
| 1 −2 5 | 1.5832 | 58.23 | 2 | 28.2 | 0.1 | 45.5 | 11.4 |
| 1 4 −2 | 1.5374 | 60.14 | 2 | 46.4 | 0.3 | 44.4 | 10.4 |
| 4 1 −1 | 1.5050 | 61.57 | 2 | 64.8 | 0.6 | 46.3 | 10.8 |
| 0 0 6 | 1.5033 | 61.65 | 2 | 208.0 | 6.3 | 7.9 | 0.3 |
| 3 −2 4 | 1.4973 | 61.92 | 2 | 25.2 | 0.1 | 35.5 | 6.3 |
| 2 2 −4 | 1.4926 | 62.14 | 2 | 84.6 | 1.0 | 54.9 | 15.1 |
| 4 1 5 | 1.4921 | 62.16 | 2 | 32.4 | 0.2 | 42.7 | 9.1 |
| 2 4 4 | 1.4873 | 62.38 | 2 | 221.9 | 7.0 | 46.5 | 10.7 |
| 3 3 −2 | 1.4753 | 62.95 | 2 | 93.4 | 1.2 | 45.2 | 10.0 |
| 1 4 4 | 1.4667 | 63.36 | 2 | 19.4 | 0.1 | 43.5 | 9.2 |
| 4 2 5 | 1.4639 | 63.50 | 2 | 233.4 | 7.4 | 47.9 | 11.1 |
| 4 2 −1 | 1.4617 | 63.60 | 2 | 227.3 | 7.0 | 50.7 | 12.4 |
| 2 4 −2 | 1.4437 | 64.49 | 2 | 182.4 | 4.4 | 46.4 | 10.2 |
| 2 −3 4 | 1.4370 | 64.83 | 2 | 91.8 | 1.1 | 43.9 | 9.1 |
| −1 2 5 | 1.4361 | 64.87 | 2 | 79.1 | 0.8 | 37.0 | 6.4 |
| −3 2 2 | 1.4297 | 65.20 | 2 | 71.1 | 0.7 | 41.1 | 7.9 |
| 3 −3 1 | 1.4132 | 66.06 | 2 | 206.8 | 5.4 | 111.4 | 56.8 |
| 3 −3 0 | 1.3885 | 67.39 | 2 | 202.7 | 4.9 | 40.1 | 7.2 |
| 1 −2 6 | 1.3793 | 67.90 | 2 | 111.4 | 1.5 | 65.1 | 18.7 |
| 0 4 4 | 1.3765 | 68.06 | 2 | 86.1 | 0.9 | 44.2 | 8.6 |
| 2 4 5 | 1.3692 | 68.47 | 2 | 51.7 | 0.3 | 42.7 | 7.9 |
| 2 −4 1 | 1.3690 | 68.48 | 2 | 57.0 | 0.4 | 48.7 | 10.3 |
| 4 −2 2 | 1.3672 | 68.59 | 2 | 68.3 | 0.5 | 52.4 | 11.9 |
| 3 3 6 | 1.3629 | 68.83 | 2 | 211.4 | 5.1 | 63.7 | 17.6 |
| 2 −4 0 | 1.3628 | 68.84 | 2 | 44.2 | 0.2 | 37.9 | 6.2 |
| 3 −3 3 | 1.3627 | 68.84 | 2 | 190.7 | 4.2 | 43.3 | 8.1 |
| 4 −2 1 | 1.3589 | 69.06 | 2 | 107.6 | 1.3 | 40.0 | 6.9 |
| 4 0 −2 | 1.3576 | 69.14 | 2 | 85.3 | 0.8 | 43.0 | 7.9 |
| 4 −1 5 | 1.3517 | 69.48 | 2 | 87.2 | 0.9 | 36.3 | 5.6 |
| 5 1 1 | 1.3495 | 69.61 | 2 | 203.5 | 4.7 | 42.3 | 7.6 |
| −1 4 3 | 1.3495 | 69.62 | 2 | 99.8 | 1.1 | 40.6 | 7.0 |
| 4 4 1 | 1.3490 | 69.64 | 2 | 204.9 | 4.7 | 65.0 | 18.0 |
| 4 2 6 | 1.3454 | 69.86 | 2 | 35.0 | 0.1 | 41.8 | 7.4 |

### Limits

As a test, six supercells were drawn from the harmonic phonons' own distribution of displacements, with zero-point motion. This is the rms force that the harmonic constants miss in them, as a share of the whole, at the first of 100, 300 and 600 K where it passes 40%. The test's supercell is smaller than the phonons', and has harmonic constants of its own. A large share need not shift an element's mean frequency much.

| T (K) | All atoms of F2 | O | Si | Sr | Cd | Pb |
| --- | --- | --- | --- | --- | --- | --- |
| 600 | 26% | 27% | 23% | 32% | 40% | 42% |

Texture, absorption, anomalous scattering and diffuse scattering are left out. Each ordering is periodic, so lines that come only from its order would be weaker, broader or absent in a disordered sample. Neutrons are strongly absorbed by natural Cd, and that absorption is left out. For Pb in F2 42% of the rms force isn't harmonic at 600 K, so that element's motion is rough from there. No separate long-range electric term is added to the phonons, so the splitting of longitudinal from transverse optical modes is missing at Γ and rough near it.

## Local structure and the atoms' vibrations of polymorph F2

The phonons here are calculated in the learned interatomic potential that was used for the structure search.

Total scattering and X-ray absorption fine structure see distances between atoms, blurred by vibration. Neighbours tend to move together, so the blur is less than their separate motions would give. For two atoms joined by the unit vector d, the mean square relative displacement is σ² = d·U₁·d + d·U₂·d − 2⟨(d·u₁)(d·u₂)⟩, where U is an atom's own mean square displacement and the last term is summed over all the phonons with their phases.

Polymorph F2's values are those of ordering F2-1 (P1, 30 atoms) alone. It stands for 99% of the weight at 300 K, which is its own and that of any other orderings that weren't calculated and are assigned to it. It is periodic, so disorder among the sites isn't included.

### Polymorph F2

The phonons are the learned potential's, from a supercell of 2970 atoms and a mesh of 10×8×6 wave vectors. Distances are those of its static structure, with no thermal expansion.

#### Near contacts

Each row is a set of contacts that symmetry makes equal, in the first shell of its two elements. Two elements are listed if their shortest distance is within 1.25 times the larger of their nearest-neighbour distances. A shell ends at the widest gap in their distances that begins within 1.35 times the shortest. σ² is in Å². The last column is the share of the two atoms' separate motion at 300 K that their moving together removes.

| Pair | Length (Å) | In the primitive cell | σ² at 20 K | σ² at 100 K | σ² at 200 K | σ² at 300 K | σ² at 450 K | σ² at 600 K | Correlation |
| --- | --- | --- | --- | --- | --- | --- | --- | --- | --- |
| Si–O | 1.589 | 1 | 0.0016 | 0.0016 | 0.0017 | 0.0017 | 0.0018 | 0.0020 | 85% |
| Si–O | 1.595 | 1 | 0.0017 | 0.0017 | 0.0017 | 0.0018 | 0.0019 | 0.0021 | 86% |
| Si–O | 1.595 | 1 | 0.0017 | 0.0017 | 0.0017 | 0.0017 | 0.0019 | 0.0021 | 83% |
| Si–O | 1.603 | 1 | 0.0017 | 0.0017 | 0.0017 | 0.0018 | 0.0019 | 0.0022 | 83% |
| Si–O | 1.608 | 1 | 0.0018 | 0.0018 | 0.0018 | 0.0018 | 0.0020 | 0.0022 | 89% |
| Si–O | 1.608 | 1 | 0.0018 | 0.0018 | 0.0018 | 0.0018 | 0.0020 | 0.0023 | 90% |
| Si–O | 1.608 | 1 | 0.0018 | 0.0018 | 0.0018 | 0.0018 | 0.0020 | 0.0022 | 87% |
| Si–O | 1.612 | 1 | 0.0018 | 0.0018 | 0.0018 | 0.0018 | 0.0020 | 0.0023 | 81% |
| Si–O | 1.612 | 1 | 0.0018 | 0.0018 | 0.0018 | 0.0018 | 0.0020 | 0.0022 | 82% |
| Si–O | 1.615 | 1 | 0.0018 | 0.0018 | 0.0018 | 0.0019 | 0.0020 | 0.0023 | 88% |
| Si–O | 1.617 | 1 | 0.0018 | 0.0018 | 0.0018 | 0.0019 | 0.0020 | 0.0023 | 81% |
| Si–O | 1.617 | 1 | 0.0018 | 0.0018 | 0.0018 | 0.0019 | 0.0021 | 0.0023 | 85% |
| Si–O | 1.644 | 1 | 0.0019 | 0.0019 | 0.0019 | 0.0020 | 0.0022 | 0.0025 | 85% |
| Si–O | 1.648 | 1 | 0.0019 | 0.0019 | 0.0019 | 0.0020 | 0.0023 | 0.0026 | 85% |
| Si–O | 1.649 | 1 | 0.0019 | 0.0019 | 0.0019 | 0.0020 | 0.0023 | 0.0026 | 86% |
| Si–O | 1.651 | 1 | 0.0019 | 0.0019 | 0.0019 | 0.0020 | 0.0023 | 0.0026 | 83% |
| Si–O | 1.652 | 1 | 0.0019 | 0.0019 | 0.0019 | 0.0020 | 0.0023 | 0.0026 | 83% |
| Si–O | 1.654 | 1 | 0.0019 | 0.0020 | 0.0020 | 0.0021 | 0.0023 | 0.0027 | 83% |
| Si–O | 1.656 | 1 | 0.0020 | 0.0020 | 0.0020 | 0.0021 | 0.0023 | 0.0027 | 83% |
| Si–O | 1.663 | 1 | 0.0020 | 0.0020 | 0.0020 | 0.0021 | 0.0024 | 0.0028 | 85% |
| Si–O | 1.666 | 1 | 0.0020 | 0.0020 | 0.0020 | 0.0021 | 0.0024 | 0.0028 | 82% |
| Si–O | 1.668 | 1 | 0.0020 | 0.0020 | 0.0021 | 0.0022 | 0.0025 | 0.0029 | 83% |
| Si–O | 1.668 | 1 | 0.0020 | 0.0020 | 0.0021 | 0.0022 | 0.0024 | 0.0028 | 83% |
| Si–O | 1.675 | 1 | 0.0021 | 0.0021 | 0.0021 | 0.0022 | 0.0025 | 0.0030 | 82% |
| Sr–O | 2.432 | 1 | 0.0035 | 0.0037 | 0.0046 | 0.0060 | 0.0082 | 0.0106 | 65% |
| Sr–O | 2.472 | 1 | 0.0037 | 0.0040 | 0.0052 | 0.0068 | 0.0094 | 0.0122 | 60% |
| Sr–O | 2.495 | 1 | 0.0039 | 0.0041 | 0.0053 | 0.0069 | 0.0096 | 0.0124 | 57% |
| Sr–O | 2.515 | 1 | 0.0041 | 0.0044 | 0.0059 | 0.0078 | 0.0109 | 0.0142 | 57% |
| Sr–O | 2.546 | 1 | 0.0042 | 0.0047 | 0.0064 | 0.0085 | 0.0120 | 0.0157 | 52% |
| Sr–O | 2.556 | 1 | 0.0042 | 0.0047 | 0.0063 | 0.0083 | 0.0117 | 0.0153 | 48% |
| Sr–O | 2.619 | 1 | 0.0047 | 0.0053 | 0.0074 | 0.0100 | 0.0142 | 0.0186 | 41% |
| Sr–O | 2.625 | 1 | 0.0049 | 0.0058 | 0.0084 | 0.0115 | 0.0164 | 0.0215 | 35% |
| Sr–O | 2.637 | 1 | 0.0048 | 0.0056 | 0.0078 | 0.0107 | 0.0152 | 0.0199 | 38% |
| Sr–O | 2.672 | 1 | 0.0050 | 0.0059 | 0.0086 | 0.0119 | 0.0170 | 0.0223 | 32% |
| Sr–O | 2.683 | 1 | 0.0054 | 0.0067 | 0.0101 | 0.0141 | 0.0204 | 0.0268 | 25% |
| Sr–O | 2.683 | 1 | 0.0051 | 0.0062 | 0.0092 | 0.0127 | 0.0183 | 0.0240 | 31% |
| Sr–O | 2.699 | 1 | 0.0044 | 0.0056 | 0.0084 | 0.0117 | 0.0168 | 0.0220 | 33% |
| Sr–O | 2.736 | 1 | 0.0048 | 0.0062 | 0.0096 | 0.0134 | 0.0194 | 0.0255 | 28% |
| Sr–O | 2.765 | 1 | 0.0047 | 0.0064 | 0.0100 | 0.0140 | 0.0203 | 0.0266 | 24% |
| Sr–O | 2.916 | 1 | 0.0052 | 0.0075 | 0.0123 | 0.0175 | 0.0255 | 0.0336 | 12% |
| Cd–O | 2.262 | 1 | 0.0034 | 0.0038 | 0.0049 | 0.0064 | 0.0089 | 0.0115 | 59% |
| Cd–O | 2.312 | 1 | 0.0034 | 0.0040 | 0.0055 | 0.0073 | 0.0103 | 0.0134 | 50% |
| Cd–O | 2.313 | 1 | 0.0038 | 0.0044 | 0.0060 | 0.0080 | 0.0114 | 0.0148 | 49% |
| Cd–O | 2.316 | 1 | 0.0033 | 0.0039 | 0.0055 | 0.0074 | 0.0104 | 0.0135 | 52% |
| Cd–O | 2.378 | 1 | 0.0045 | 0.0055 | 0.0080 | 0.0110 | 0.0157 | 0.0206 | 36% |
| Cd–O | 2.383 | 1 | 0.0039 | 0.0049 | 0.0071 | 0.0097 | 0.0139 | 0.0182 | 37% |
| Pb–O | 2.314 | 1 | 0.0028 | 0.0032 | 0.0043 | 0.0057 | 0.0079 | 0.0102 | 60% |
| Pb–O | 2.350 | 1 | 0.0036 | 0.0040 | 0.0052 | 0.0069 | 0.0096 | 0.0125 | 64% |
| Pb–O | 2.366 | 1 | 0.0036 | 0.0042 | 0.0057 | 0.0077 | 0.0108 | 0.0141 | 54% |
| Pb–O | 2.372 | 1 | 0.0041 | 0.0047 | 0.0066 | 0.0089 | 0.0126 | 0.0164 | 62% |
| Pb–O | 2.400 | 1 | 0.0037 | 0.0043 | 0.0060 | 0.0081 | 0.0115 | 0.0150 | 51% |
| Pb–O | 2.424 | 1 | 0.0038 | 0.0049 | 0.0073 | 0.0101 | 0.0144 | 0.0189 | 48% |
| Pb–O | 2.449 | 1 | 0.0046 | 0.0058 | 0.0087 | 0.0120 | 0.0173 | 0.0227 | 44% |
| Pb–O | 2.461 | 1 | 0.0045 | 0.0056 | 0.0082 | 0.0114 | 0.0163 | 0.0214 | 46% |
| Pb–O | 2.472 | 1 | 0.0036 | 0.0045 | 0.0066 | 0.0091 | 0.0130 | 0.0170 | 42% |
| Pb–O | 2.514 | 1 | 0.0045 | 0.0065 | 0.0104 | 0.0146 | 0.0213 | 0.0281 | 26% |
| Pb–O | 2.563 | 1 | 0.0046 | 0.0064 | 0.0100 | 0.0140 | 0.0204 | 0.0268 | 27% |
| Pb–O | 2.581 | 1 | 0.0050 | 0.0063 | 0.0096 | 0.0134 | 0.0194 | 0.0255 | 33% |
| Pb–O | 2.608 | 1 | 0.0041 | 0.0053 | 0.0080 | 0.0111 | 0.0159 | 0.0209 | 32% |
| Pb–O | 2.667 | 1 | 0.0051 | 0.0071 | 0.0112 | 0.0158 | 0.0229 | 0.0303 | 20% |
| Pb–O | 2.722 | 1 | 0.0051 | 0.0068 | 0.0106 | 0.0150 | 0.0217 | 0.0286 | 24% |
| Pb–O | 2.757 | 1 | 0.0054 | 0.0073 | 0.0116 | 0.0164 | 0.0239 | 0.0315 | 25% |

Where a shell is narrow, a measurement sees its thermal σ² and the static variance of its lengths added together. By kind, and split at any gap of over 0.2 Å, these are:

| Pair | Contacts in the primitive cell | Mean length (Å) | Static variance (Å²) | Thermal σ² at 20 K (Å²) | At 300 K | Range of lengths (Å) | Range of σ² at 300 K |
| --- | --- | --- | --- | --- | --- | --- | --- |
| Si–O | 24 | 1.632 | 0.0007 | 0.0019 | 0.0020 | 1.589 to 1.675 | 0.0017 to 0.0022 |
| Sr–O | 16 | 2.628 | 0.0145 | 0.0045 | 0.0107 | 2.432 to 2.916 | 0.0060 to 0.0175 |
| Cd–O | 6 | 2.327 | 0.0018 | 0.0037 | 0.0083 | 2.262 to 2.383 | 0.0064 to 0.0110 |
| Pb–O | 16 | 2.501 | 0.0174 | 0.0043 | 0.0112 | 2.314 to 2.757 | 0.0057 to 0.0164 |

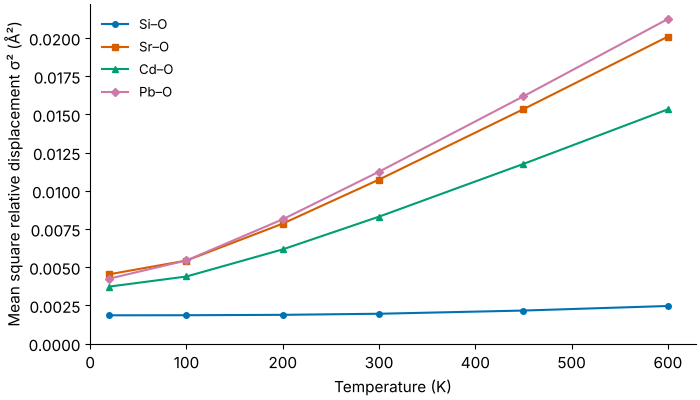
The mean σ² of each kind of near contact in F2. A stiff bond has a small value that rises slowly.

#### Pair distribution

Every pair within 13.5 Å adds a Gaussian of variance σ² at its distance. With ρᵢⱼ(r) the pairs of two elements per Å and per atom, each counted from both of its atoms, ρ the atoms per Å³ and w an element's weight, G(r) = Σ wᵢ·wⱼ·ρᵢⱼ(r)/(⟨w⟩²·r) − 4πr·ρ. Here ρ = 1/13.798. For X-rays w is taken as the atomic number, and for neutrons it is the natural element's scattering length in pymatgen's table. At 300 K, in 1/Å²:

| r (Å) | X-rays | neutrons |
| --- | --- | --- |
| 1.20 | −1.09 | −1.09 |
| 1.30 | −1.18 | −1.18 |
| 1.40 | −1.27 | −1.27 |
| 1.50 | −1.30 | −1.19 |
| 1.60 | 0.39 | 3.09 |
| 1.70 | −0.68 | 0.60 |
| 1.80 | −1.63 | −1.61 |
| 1.90 | −1.73 | −1.73 |
| 2.00 | −1.82 | −1.82 |
| 2.10 | −1.85 | −1.86 |
| 2.20 | −1.40 | −1.46 |
| 2.30 | −0.18 | −0.31 |
| 2.40 | 0.39 | 0.46 |
| 2.50 | 0.20 | 1.16 |
| 2.60 | 0.06 | 3.17 |
| 2.70 | −0.52 | 2.74 |
| 2.80 | −1.45 | −0.04 |
| 2.90 | −1.68 | −1.13 |
| 3.00 | −1.34 | −0.95 |
| 3.10 | −0.93 | −0.38 |
| 3.20 | −1.00 | 0.03 |
| 3.30 | −0.71 | 0.12 |
| 3.40 | −0.54 | 0.17 |
| 3.50 | −0.15 | 0.30 |
| 3.60 | 1.75 | 0.29 |
| 3.70 | 3.59 | −0.11 |
| 3.80 | 4.16 | −0.41 |
| 3.90 | 3.39 | −0.40 |
| 4.00 | 1.62 | −0.36 |
| 4.10 | 0.46 | −0.21 |
| 4.20 | −0.34 | −0.15 |
| 4.30 | −0.35 | 0.06 |
| 4.40 | 0.53 | 0.57 |
| 4.50 | 1.14 | 1.09 |
| 4.60 | 1.06 | 1.01 |
| 4.70 | 0.65 | 0.63 |
| 4.80 | 0.05 | 0.16 |
| 4.90 | −0.59 | −0.35 |
| 5.00 | −1.61 | −0.78 |
| 5.10 | −2.67 | −1.10 |
| 5.20 | −2.95 | −1.12 |
| 5.30 | −2.59 | −0.97 |
| 5.40 | −1.76 | −0.59 |
| 5.50 | −0.86 | 0.09 |
| 5.60 | −0.41 | 0.81 |
| 5.70 | −0.18 | 1.12 |
| 5.80 | 0.03 | 0.82 |
| 5.90 | 0.32 | 0.44 |
| 6.00 | 0.45 | 0.20 |
| 6.10 | 0.00 | −0.13 |
| 6.20 | −0.40 | −0.51 |
| 6.30 | −0.26 | −0.74 |
| 6.40 | −0.34 | −0.84 |
| 6.50 | −0.82 | −0.66 |
| 6.60 | −1.42 | −0.60 |
| 6.70 | −1.05 | −0.55 |
| 6.80 | 1.29 | 0.26 |
| 6.90 | 3.54 | 1.24 |
| 7.00 | 3.33 | 1.36 |
| 7.10 | 2.29 | 1.10 |
| 7.20 | 1.83 | 0.84 |
| 7.30 | 1.50 | 0.38 |
| 7.40 | 1.16 | −0.05 |
| 7.50 | 0.65 | −0.10 |
| 7.60 | 0.06 | 0.05 |
| 7.70 | −0.37 | 0.07 |
| 7.80 | −0.93 | −0.15 |
| 7.90 | −1.67 | −0.44 |
| 8.00 | −1.90 | −0.42 |

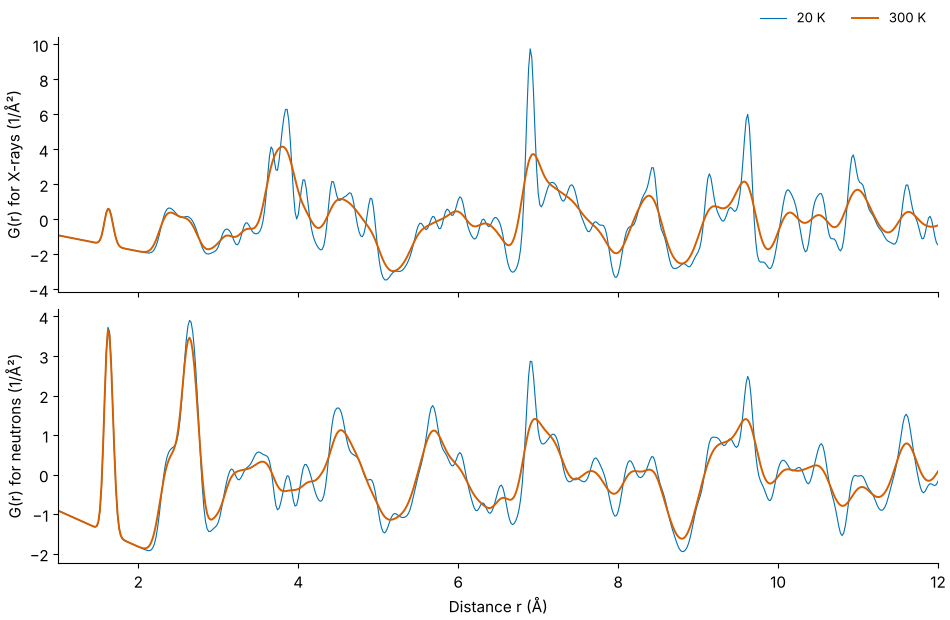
The reduced pair distribution function of F2 at 20 and 300 K, weighted for X-rays and for neutrons. The peaks' widths come from harmonic vibration alone, with no instrument's blur.

#### Kinetic energies and isotopes

An atom's kinetic energy K is half of its share of every mode's energy, and its mean force constant is its mass times its mean square angular frequency. K exceeds the classical 3kT/2 by an amount that, when hot, goes as the force constant over the mass, so among one element's sites the stiffest draws the heavy isotopes most. Modes too soft to count elsewhere are given their classical energy here. For a nominal isotope one unit heavier than the element's mean mass m, whether or not it has one, ln β = (K/kT − 3/2)/(m + 1), to first order in the mass. For the first site below at 300 K that is (55.928/25.852 − 1.5)/(16.00 + 1) = 39.03×10⁻³. Between two phases at equilibrium the difference of their 1000 ln β is the vibrational part of the fractionation, per thousand. In the heaviest elements the nucleus's size matters more.

| Element | Atoms | Nearest neighbour (Å) | K at 20 K (meV) | K at 300 K | K at 600 K | Force constant (N/m) | 1000 ln β at 300 K | At 600 K |
| --- | --- | --- | --- | --- | --- | --- | --- | --- |
| O | 1 | 1.612 | 42.099 | 55.928 | 87.341 | 263 | 39.03 | 11.13 |
| O | 1 | 1.608 | 43.209 | 56.938 | 87.945 | 279 | 41.32 | 11.82 |
| O | 1 | 1.608 | 44.043 | 57.336 | 88.163 | 285 | 42.23 | 12.07 |
| O | 1 | 1.649 | 50.302 | 62.071 | 91.038 | 364 | 53.00 | 15.34 |
| O | 1 | 1.589 | 46.206 | 58.604 | 89.015 | 310 | 45.12 | 13.04 |
| O | 1 | 1.663 | 49.122 | 61.036 | 90.337 | 344 | 50.65 | 14.54 |
| O | 1 | 1.608 | 43.093 | 56.834 | 87.901 | 278 | 41.09 | 11.77 |
| O | 1 | 1.617 | 42.080 | 55.825 | 87.256 | 260 | 38.79 | 11.04 |
| O | 1 | 1.612 | 43.337 | 56.638 | 87.755 | 274 | 40.64 | 11.60 |
| O | 1 | 1.603 | 41.968 | 56.189 | 87.567 | 270 | 39.62 | 11.39 |
| O | 1 | 1.644 | 50.309 | 62.200 | 91.161 | 368 | 53.30 | 15.48 |
| O | 1 | 1.654 | 49.959 | 61.562 | 90.671 | 353 | 51.85 | 14.92 |
| O | 1 | 1.595 | 41.749 | 56.205 | 87.606 | 272 | 39.66 | 11.43 |
| O | 1 | 1.652 | 50.682 | 62.255 | 91.141 | 367 | 53.42 | 15.46 |
| O | 1 | 1.617 | 41.251 | 55.359 | 86.969 | 252 | 37.73 | 10.71 |
| O | 1 | 1.615 | 42.768 | 56.492 | 87.662 | 271 | 40.31 | 11.50 |
| O | 1 | 1.651 | 50.212 | 62.071 | 91.048 | 365 | 53.00 | 15.35 |
| O | 1 | 1.595 | 44.822 | 57.871 | 88.591 | 299 | 43.45 | 12.56 |
| Si | 1 | 1.608 | 54.328 | 65.167 | 92.980 | 735 | 35.10 | 10.26 |
| Si | 1 | 1.589 | 54.365 | 65.055 | 92.922 | 732 | 34.95 | 10.22 |
| Si | 1 | 1.608 | 54.531 | 65.242 | 93.019 | 736 | 35.20 | 10.28 |
| Si | 1 | 1.603 | 55.101 | 65.815 | 93.421 | 757 | 35.96 | 10.55 |
| Si | 1 | 1.595 | 54.994 | 65.615 | 93.313 | 753 | 35.69 | 10.48 |
| Si | 1 | 1.612 | 54.309 | 65.099 | 92.937 | 732 | 35.01 | 10.23 |
| Sr | 1 | 2.432 | 13.227 | 40.563 | 78.466 | 127 | 0.78 | 0.20 |
| Sr | 1 | 2.472 | 13.032 | 40.464 | 78.414 | 120 | 0.74 | 0.19 |
| Cd | 1 | 2.262 | 11.501 | 40.130 | 78.244 | 123 | 0.46 | 0.12 |
| Pb | 1 | 2.314 | 8.528 | 39.585 | 77.968 | 136 | 0.15 | 0.04 |
| Pb | 1 | 2.350 | 7.430 | 39.428 | 77.888 | 110 | 0.12 | 0.03 |
| Pb | 1 | 2.372 | 7.607 | 39.444 | 77.896 | 113 | 0.12 | 0.03 |

### Limits

As a test, six supercells were drawn from the harmonic phonons' own distribution of displacements, with zero-point motion. This is the rms force that the harmonic constants miss in them, as a share of the whole, at the first of 100, 300 and 600 K where it passes 40%. The test's supercell is smaller than the phonons', and has harmonic constants of its own. A large share need not shift an element's mean frequency much.

| T (K) | All atoms of F2 | O | Si | Sr | Cd | Pb |
| --- | --- | --- | --- | --- | --- | --- |
| 600 | 26% | 27% | 23% | 32% | 40% | 42% |

The motion is harmonic, so the peaks are symmetric. These values have no error bar of their own. For Pb in F2 42% of the rms force isn't harmonic at 600 K, so that element's motion is rough from there. No separate long-range electric term is added to the phonons, so the splitting of longitudinal from transverse optical modes is missing at Γ and rough near it. Neutrons are strongly absorbed by natural Cd, and that absorption is left out.

## Optical properties of Sr2CdSi6Pb3O18 in polymorph F2

Values are for ordering F2-1 (P1) alone. It stands for 99% of this polymorph's weight at 300 K, which includes any orderings that have no DFT of their own.

#### Set-up

The cell has 30 atoms, and these vectors in Å, which fix the axes x, y and z and all fractional coordinates: a₁ = (6.8925, -0.0070, -0.0127); a₂ = (1.7396, 6.6934, -0.0061); a₃ = (3.3983, 0.4464, 8.9815). The ground state is that of r²SCAN+rVV10 in VASP, at 600 eV on a 3×3×2 mesh, with 212 valence electrons.

```
       N       E                     dE             d eps       ncg     rms          rms(c)
DAV:   1    -0.462749931023E+03   -0.46275E+03   -0.97007E+00  4312   0.260E+01    0.155E+01
DAV:   2    -0.462513856998E+03    0.23607E+00   -0.12373E+00  4848   0.975E+00    0.102E+01
DAV:   3    -0.462501521298E+03    0.12336E-01   -0.52124E-01  4880   0.639E+00    0.140E+00
DAV:   4    -0.462478650966E+03    0.22870E-01   -0.17134E-01  4640   0.364E+00    0.988E-01
DAV:   5    -0.462480430838E+03   -0.17799E-02   -0.55768E-02  4912   0.115E+00    0.338E-01
DAV:   6    -0.462479084331E+03    0.13465E-02   -0.86454E-03  4968   0.795E-01    0.366E-01
DAV:   7    -0.462479097272E+03   -0.12941E-04   -0.29178E-03  4792   0.283E-01    0.113E-01
DAV:   8    -0.462478902738E+03    0.19453E-03   -0.36681E-04  4480   0.209E-01    0.639E-02
DAV:   9    -0.462478912495E+03   -0.97565E-05   -0.58493E-04  4680   0.121E-01    0.526E-02
DAV:  10    -0.462478906024E+03    0.64708E-05   -0.27180E-05  2576   0.573E-02
   1 F= -.46247891E+03 E0= -.46247891E+03  d E =-.376315E-73
```

Its density was then held while many empty bands were found on other meshes. ε₂ is the sum of the squared dipoles of all the vertical transitions at each energy, integrated by tetrahedra, and ε₁ follows from it by the Kramers–Kronig relation. This treats electrons and holes as independent, so it has no excitons, no local fields and no transitions that need a phonon. These are the optical run's main settings.

```
ENCUT = 600
NBANDS = 234
ISMEAR = -5
SIGMA = 0.03
METAGGA = R2SCAN
LUSE_VDW = True
BPARAM = 11.95
CPARAM = 0.0093
ICHARG = 11
LOPTICS = True
OMEGAMAX = 120
NEDOS = 12001
CSHIFT = 1e-06
```

#### Convergence

On the 4×3×2 mesh VASP's real part begins with the static tensor:

```
  frequency dependent      REAL DIELECTRIC FUNCTION (independent particle, no local field effects) density-density
     E(ev)        X           Y           Z          XY          YZ          ZX
    0.000000    3.386350    3.444123    3.378497   -0.044586    0.004755    0.002806
```

On the 5×4×3 mesh VASP's real part begins with the static tensor:

```
  frequency dependent      REAL DIELECTRIC FUNCTION (independent particle, no local field effects) density-density
     E(ev)        X           Y           Z          XY          YZ          ZX
    0.000000    3.385879    3.444099    3.377431   -0.044799    0.004685    0.002274
```

| Mesh | Distinct points | Bands | Complete to (eV) | Least direct gap (eV) | ε₁(0) along x | Along y | Along z | Mean |
| --- | --- | --- | --- | --- | --- | --- | --- | --- |
| 4×3×2 | 14 | 240 | 25.59 | 3.846 | 3.386 | 3.444 | 3.378 | 3.403 |
| 5×4×3 | 31 | 240 | 25.39 | 3.736 | 3.386 | 3.444 | 3.377 | 3.402 |

A run is complete up to its top band's lowest level, measured from the valence top. VASP rounds the number of bands up to suit its processors, so two meshes can have unlike numbers. The finer mesh is the one used from here on. As a check, the static limit was also summed directly from the dipoles at the mesh's points, as ε = 1 + (8π e²/V) Σ w r²/ΔE, where r² is the squared dipole as a mean over x, y and z, with e² = 14.400 eV Å, V = 414.76 Å³ and w each point's weight with its spins. That gives 3.403, against 3.402 from VASP. Up to 23 eV, where both runs are complete, this sum is 3.264 on the coarser mesh and 3.264 on the finer. The table shows how this sum and the oscillator strengths build up with the transitions' energy.

| Up to (eV) | ε₁(0) so far | Electrons' worth of strength |
| --- | --- | --- |
| 4 | 1.004 | 0.02 |
| 5 | 1.102 | 0.67 |
| 6 | 1.338 | 2.85 |
| 7 | 1.663 | 7.00 |
| 8 | 1.898 | 10.93 |
| 9 | 2.061 | 14.47 |
| 10 | 2.238 | 19.29 |
| 11 | 2.396 | 24.53 |
| 12 | 2.549 | 30.60 |
| 14 | 2.784 | 42.44 |
| 16 | 2.952 | 53.79 |
| 18 | 3.077 | 64.56 |
| 20 | 3.166 | 74.16 |
| 22 | 3.230 | 82.66 |
| 24 | 3.294 | 92.83 |
| 26 | 3.339 | 101.24 |
| 28 | 3.361 | 105.92 |
| 30 | 3.371 | 108.59 |
| all | 3.403 | 120.76 |

A complete set of bands would give about the cell's 212 electrons, so 91 are missing, all in transitions above 25.39 eV. One electron's strength at the energy ΔE adds (4π e² ħ²/mV)/ΔE² = 3.32 eV²/ΔE² to the static permittivity. So the permittivity here is too low, by at most 91 × 3.32/25.39² = 0.47, and by less as far as those transitions lie higher.

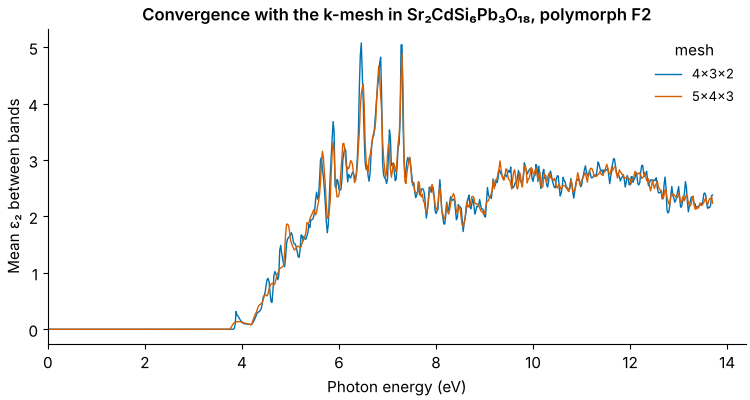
The mean ε₂ of transitions between bands on each k-mesh, as calculated, with no shift and no further smoothing.

#### The gap

The band edges were sought on the finer mesh and in a further run at the held density, at Γ and at the band edges' own points. These are VASP's levels in eV round the gap, where the edges and the least direct gap lie.

```
 k-point     2 :       0.0000   -0.5000   -0.5000
  band No.  band energies     occupation
    105       2.5976      2.00000
    106       3.1504      2.00000
    107       6.8688      0.00000
    108       7.4416      0.00000
```

So r²SCAN+rVV10 has the valence top at (0, -0.5, -0.5) and the conduction bottom at (0, -0.5, -0.5), and its gap is 6.8688 − 3.1504 = 3.718 eV. The least direct gap is 3.718 eV, at (0, -0.5, -0.5).

A semilocal functional tends to make gaps too narrow, so the levels were calculated again in the hybrid HSE06. A gap needs fewer k-points than a spectrum does. It was run at 500 eV on a 2×2×2 mesh, with the band edges' own points added at no weight where the mesh lacks them. r²SCAN was run first with the same settings and no rVV10, to give the starting orbitals and a gap to compare with.

```
 k-point     7 :       0.0000    0.5000    0.5000
  band No.  band energies     occupation
    105       2.6140      2.00000
    106       3.1658      2.00000
    107       6.9475      0.00000
    108       7.5145      0.00000
```

Its gap is 6.9475 − 3.1658 = 3.782 eV, and its least direct gap among these few points 3.782 eV. The hybrid then took these settings and cycles.

```
ENCUT = 500
NBANDS = 118
GGA = PE
LHFCALC = True
HFSCREEN = 0.20787
PRECFOCK = Fast
```

```
       N       E                     dE             d eps       ncg     rms          rms(c)
DAV:   1    -0.268406639195E+03   -0.26841E+03   -0.89111E+00  3018   0.358E+01    0.547E+00
DAV:   2    -0.268362373630E+03    0.44266E-01   -0.48801E-01  3280   0.639E+00    0.657E+00
DAV:   3    -0.268289719926E+03    0.72654E-01   -0.10488E-01  3084   0.425E+00    0.574E+00
DAV:   4    -0.268264790463E+03    0.24929E-01   -0.47660E-02  3152   0.246E+00    0.472E+00
DAV:   5    -0.268255927003E+03    0.88635E-02   -0.13769E-02  1984   0.135E+00    0.364E+00
DAV:   6    -0.268252420746E+03    0.35063E-02   -0.53400E-03  1742   0.766E-01    0.282E+00
DAV:   7    -0.268251127379E+03    0.12934E-02   -0.32111E-03  1630   0.477E-01    0.219E+00
DAV:   8    -0.268250601758E+03    0.52562E-03   -0.97111E-04  1220   0.310E-01    0.167E+00
DAV:   9    -0.268250394319E+03    0.20744E-03   -0.72238E-04  1080   0.241E-01
   1 F= -.26825039E+03 E0= -.26825039E+03  d E =-.637037E-25
```

These are its levels at every point that was run.

```
 k-point     1 :       0.0000    0.0000    0.0000
  band No.  band energies     occupation
    105       1.7832      2.00000
    106       2.5050      2.00000
    107       7.7408      0.00000
    108       8.2972      0.00000
 k-point     2 :       0.5000    0.0000    0.0000
  band No.  band energies     occupation
    105       2.0191      2.00000
    106       2.5544      2.00000
    107       7.6732      0.00000
    108       7.8745      0.00000
 k-point     3 :       0.0000    0.5000    0.0000
  band No.  band energies     occupation
    105       1.9637      2.00000
    106       2.5343      2.00000
    107       7.3204      0.00000
    108       7.9265      0.00000
 k-point     4 :       0.5000    0.5000    0.0000
  band No.  band energies     occupation
    105       1.9283      2.00000
    106       2.5861      2.00000
    107       7.2057      0.00000
    108       7.7236      0.00000
 k-point     5 :       0.0000    0.0000    0.5000
  band No.  band energies     occupation
    105       1.8127      2.00000
    106       2.5523      2.00000
    107       7.7586      0.00000
    108       8.0262      0.00000
 k-point     6 :       0.5000    0.0000    0.5000
  band No.  band energies     occupation
    105       1.9829      2.00000
    106       2.5785      2.00000
    107       7.5715      0.00000
    108       7.7677      0.00000
 k-point     7 :       0.0000    0.5000    0.5000
  band No.  band energies     occupation
    105       2.0151      2.00000
    106       2.5910      2.00000
    107       7.1602      0.00000
    108       7.7399      0.00000
 k-point     8 :       0.5000    0.5000    0.5000
  band No.  band energies     occupation
    105       1.8128      2.00000
    106       2.5863      2.00000
    107       7.2075      0.00000
    108       7.5820      0.00000
```

The valence top lies at (0, 0.5, 0.5) and the conduction bottom at (0, 0.5, 0.5), so the gap is 7.1602 − 2.5910 = 4.569 eV. Among these points the least direct gap is 4.569 eV, at (0, 0.5, 0.5). At the same settings the hybrid thus changes the gap by +0.788 eV. Those settings, with no rVV10, a lower cutoff and fewer points, take the gap from r²SCAN+rVV10's 3.718 to 3.782 eV, which no error bar here covers. Against the gap of the spectrum's own bands, HSE06's lies 4.5692 − 3.7184 = 0.8508 eV higher. Moving all their empty levels up by that puts their least direct gap at 3.718 + 0.851 = 4.57 eV.

For an error bar both were run again on a 2×2×1 mesh. First r²SCAN, then HSE06:

```
 k-point     5 :       0.0000   -0.5000   -0.5000
  band No.  band energies     occupation
    105       2.6149      2.00000
    106       3.1674      2.00000
    107       6.9462      0.00000
    108       7.5137      0.00000
```

```
 k-point     5 :       0.0000   -0.5000   -0.5000
  band No.  band energies     occupation
    105       2.0231      2.00000
    106       2.6003      2.00000
    107       7.1553      0.00000
    108       7.7356      0.00000
```

Here the gaps are 6.9462 − 3.1674 = 3.779 eV and 7.1553 − 2.6003 = 4.555 eV, so the hybrid's change is +0.776 eV. HSE06's gaps on the two meshes differ by |4.5692 − 4.5550| = 0.0142 eV.

Heavy atoms' orbitals make up part of the band edges, so r²SCAN was also run with spinors and spin–orbit coupling, self-consistently on a 2×2×2 mesh with the band edges' own points added. Without the coupling it gave edges that are already printed above. These are the edges with it, where each level holds one electron.

```
 k-point     7 :       0.0000    0.5000    0.5000
  band No.  band energies     occupation
    209       2.6072      1.00000
    210       2.6072      1.00000
    211       3.1556      1.00000
    212       3.1556      1.00000
    213       6.6884      0.00000
    214       6.6884      0.00000
    215       7.1862      0.00000
    216       7.1862      0.00000
```

The gap goes from 6.9475 − 3.1658 = 3.782 eV to 6.6884 − 3.1556 = 3.533 eV, a change of -0.249 eV. Added to HSE06's gap, that gives 4.32 eV. The spectrum below leaves the coupling out.

#### Which transitions are allowed

A transition's oscillator strength along an axis is f = ΔE |r|² / (ħ²/2m), with r the dipole between its two states, read from VASP's file WAVEDER. It is added up over degenerate levels, for one spin. ħ²/2m is 3.810 eV Å². Here and below, physical constants are CODATA's. V1 is the highest filled band and C1 the lowest empty one. Here a transition counts as allowed if f reaches 0.05 along some axis, as forbidden if it stays under 0.001, and as weak in between. These are the lowest at the points of the further run, among those from at most the 11 highest filled bands to at most the 7 lowest empty ones, with r²SCAN+rVV10's own energies.

At (-0.2, 0.5, 0.333):

| ΔE (eV) | From | To | r² along x, y, z (Å²) | f along x | f along y | f along z | Kind |
| --- | --- | --- | --- | --- | --- | --- | --- |
| 3.736 | V1 (O p 65% and Pb s 28%) | C1 (Pb p 54% and O p 22%) | 0.0226, 0.0324, 0.0015 | 0.0222 | 0.0317 | 0.0015 | weak |
| 4.306 | V2 (O p 72% and Pb s 22%) | C1 (Pb p 54% and O p 22%) | 0.0304, 0.1584, 0.0172 | 0.0343 | 0.1791 | 0.0194 | allowed |
| 4.355 | V1 (O p 65% and Pb s 28%) | C2 (Pb p 45%, O p 20% and O s 14%) | 0.0394, 0.0128, 0.0079 | 0.0450 | 0.0147 | 0.0090 | weak |
| 4.537 | V3 (O p 78% and Pb s 12%) | C1 (Pb p 54% and O p 22%) | 0.0058, 0.1345, 0.1357 | 0.0069 | 0.1602 | 0.1616 | allowed |
| 4.665 | V4 (O p 81%) | C1 (Pb p 54% and O p 22%) | 0.0327, 0.0001, 0.0994 | 0.0401 | 0.0002 | 0.1217 | allowed |
| 4.775 | V1 (O p 65% and Pb s 28%) | C3 (Pb p 47%, O p 24% and O s 13%) | 0.0040, 0.2522, 0.0351 | 0.0050 | 0.3161 | 0.0439 | allowed |
| 4.810 | V5 (O p 88%) | C1 (Pb p 54% and O p 22%) | 0.0091, 0.0057, 0.0033 | 0.0115 | 0.0072 | 0.0042 | weak |
| 4.915 | V6 (O p 92%) | C1 (Pb p 54% and O p 22%) | 0.0054, 0.0566, 0.0229 | 0.0070 | 0.0730 | 0.0295 | allowed |
| 4.925 | V2 (O p 72% and Pb s 22%) | C2 (Pb p 45%, O p 20% and O s 14%) | 0.0184, 0.0868, 0.1676 | 0.0238 | 0.1121 | 0.2166 | allowed |
| 5.001 | V7 (O p 94%) | C1 (Pb p 54% and O p 22%) | 0.0024, 0.0154, 0.0013 | 0.0031 | 0.0203 | 0.0018 | weak |
| 5.027 | V8 (O p 92%) | C1 (Pb p 54% and O p 22%) | 0.0073, 0.0010, 0.0305 | 0.0096 | 0.0013 | 0.0403 | weak |
| 5.156 | V3 (O p 78% and Pb s 12%) | C2 (Pb p 45%, O p 20% and O s 14%) | 0.0043, 0.1452, 0.0023 | 0.0058 | 0.1965 | 0.0032 | allowed |

At (0, -0.5, -0.5):

| ΔE (eV) | From | To | r² along x, y, z (Å²) | f along x | f along y | f along z | Kind |
| --- | --- | --- | --- | --- | --- | --- | --- |
| 3.718 | V1 (O p 66% and Pb s 27%) | C1 (Pb p 54%, O p 20% and O s 10%) | 0.0001, 0.0349, 0.0042 | 0.0001 | 0.0340 | 0.0041 | weak |
| 4.271 | V2 (O p 71% and Pb s 23%) | C1 (Pb p 54%, O p 20% and O s 10%) | 0.0012, 0.2088, 0.0136 | 0.0014 | 0.2341 | 0.0153 | allowed |
| 4.291 | V1 (O p 66% and Pb s 27%) | C2 (Pb p 44%, O p 18% and O s 15%) | 0.0167, 0.0187, 0.0270 | 0.0188 | 0.0211 | 0.0304 | weak |
| 4.497 | V3 (O p 76% and Pb s 16%) | C1 (Pb p 54%, O p 20% and O s 10%) | 0.0141, 0.1149, 0.2096 | 0.0166 | 0.1356 | 0.2474 | allowed |
| 4.667 | V4 (O p 82%) | C1 (Pb p 54%, O p 20% and O s 10%) | 0.0298, 0.0035, 0.0585 | 0.0365 | 0.0043 | 0.0716 | allowed |
| 4.827 | V5 (O p 89%) | C1 (Pb p 54%, O p 20% and O s 10%) | 0.0102, 0.0020, 0.0004 | 0.0129 | 0.0025 | 0.0005 | weak |
| 4.844 | V2 (O p 71% and Pb s 23%) | C2 (Pb p 44%, O p 18% and O s 15%) | 0.0002, 0.1103, 0.2073 | 0.0002 | 0.1402 | 0.2636 | allowed |
| 4.914 | V6 (O p 95%) | C1 (Pb p 54%, O p 20% and O s 10%) | 0.0021, 0.0435, 0.0010 | 0.0027 | 0.0562 | 0.0013 | allowed |
| 4.979 | V7 (O p 91%) | C1 (Pb p 54%, O p 20% and O s 10%) | 0.0012, 0.1294, 0.0125 | 0.0016 | 0.1692 | 0.0164 | allowed |
| 5.070 | V3 (O p 76% and Pb s 16%) | C2 (Pb p 44%, O p 18% and O s 15%) | 0.0053, 0.3199, 0.0067 | 0.0070 | 0.4257 | 0.0089 | allowed |
| 5.095 | V1 (O p 66% and Pb s 27%) | C3 (Pb p 52%, O p 25% and O s 11%) | 0.0080, 0.2990, 0.0352 | 0.0106 | 0.3998 | 0.0471 | allowed |
| 5.097 | V8 (O p 92%) | C1 (Pb p 54%, O p 20% and O s 10%) | 0.0022, 0.0025, 0.0107 | 0.0030 | 0.0034 | 0.0143 | weak |

At Γ:

| ΔE (eV) | From | To | r² along x, y, z (Å²) | f along x | f along y | f along z | Kind |
| --- | --- | --- | --- | --- | --- | --- | --- |
| 4.375 | V1 (O p 62% and Pb s 30%) | C1 (Pb p 52% and O p 27%) | 0.0205, 0.0100, 0.0000 | 0.0235 | 0.0115 | 0.0000 | weak |
| 4.921 | V1 (O p 62% and Pb s 30%) | C2 (Pb p 47% and O p 24%) | 0.1320, 0.0435, 0.0001 | 0.1705 | 0.0562 | 0.0001 | allowed |
| 5.002 | V1 (O p 62% and Pb s 30%) | C3 (Cd s 31%, O p 20%, Pb p 20% and O s 15%) | 0.0019, 0.0017, 0.0045 | 0.0025 | 0.0023 | 0.0059 | weak |
| 5.039 | V2 (O p 73% and Pb s 19%) | C1 (Pb p 52% and O p 27%) | 0.0075, 0.0224, 0.1724 | 0.0099 | 0.0296 | 0.2280 | allowed |
| 5.173 | V3 (O p 90%) | C1 (Pb p 52% and O p 27%) | 0.0028, 0.0010, 0.0962 | 0.0037 | 0.0014 | 0.1306 | allowed |
| 5.335 | V4 (O p 91%) | C1 (Pb p 52% and O p 27%) | 0.0003, 0.0181, 0.0162 | 0.0004 | 0.0253 | 0.0226 | weak |
| 5.420 | V5 (O p 96%) | C1 (Pb p 52% and O p 27%) | 0.0196, 0.0041, 0.0005 | 0.0279 | 0.0059 | 0.0006 | weak |
| 5.578 | V6 (O p 77% and Pb s 12%) | C1 (Pb p 52% and O p 27%) | 0.0205, 0.0019, 0.0450 | 0.0301 | 0.0027 | 0.0658 | allowed |
| 5.585 | V2 (O p 73% and Pb s 19%) | C2 (Pb p 47% and O p 24%) | 0.0037, 0.0275, 0.0261 | 0.0054 | 0.0402 | 0.0383 | weak |
| 5.650 | V7 (O p 91%) | C1 (Pb p 52% and O p 27%) | 0.0002, 0.0781, 0.0001 | 0.0003 | 0.1158 | 0.0002 | allowed |
| 5.663 | V1 (O p 62% and Pb s 30%) | C4 (Pb p 46% and O p 27%) | 0.0070, 0.1285, 0.0394 | 0.0104 | 0.1910 | 0.0586 | allowed |
| 5.666 | V2 (O p 73% and Pb s 19%) | C3 (Cd s 31%, O p 20%, Pb p 20% and O s 15%) | 0.0100, 0.0507, 0.0008 | 0.0149 | 0.0754 | 0.0012 | allowed |

The lowest transition, at (0, -0.5, -0.5), goes from O p 66% and Pb s 27% to Pb p 54%, O p 20% and O s 10%. It is weak, with f = 0.034 along y. The lowest allowed one at the points listed lies 0.553 eV higher, at (0, -0.5, -0.5).

#### The spectrum

These are rows of VASP's imaginary part, every 0.1 eV and then every 0.5, on the 5×4×3 mesh, from just under the gap, before any shift.

```
  frequency dependent IMAGINARY DIELECTRIC FUNCTION (independent particle, no local field effects) density-density
     E(ev)      X         Y         Z        XY        YZ        ZX
    3.500000    0.000000    0.000000    0.000000    0.000000    0.000000    0.000000
    3.600000    0.000000    0.000000    0.000000    0.000000    0.000000    0.000000
    3.700000    0.000000    0.000000    0.000000    0.000000    0.000000    0.000000
    3.800000    0.117032    0.074172    0.018631   -0.023875    0.002839   -0.030173
    3.900000    0.185555    0.181008    0.040444   -0.045550    0.024517   -0.056460
    4.000000    0.144001    0.179881    0.055796   -0.035603    0.020992   -0.041722
    4.100000    0.102417    0.123004    0.080185   -0.030586    0.005186   -0.024072
    4.200000    0.069885    0.079822    0.059812   -0.033382   -0.004566   -0.011207
    4.300000    0.186919    0.604938    0.117044    0.221145    0.119595    0.078947
    4.400000    0.346166    0.831639    0.192422    0.261139   -0.037131    0.003242
    4.500000    0.450532    1.080138    0.288180    0.300943   -0.209884   -0.128002
    4.600000    0.561975    1.006528    0.834629    0.211877   -0.428226   -0.250970
    4.700000    0.491708    0.869650    1.266502    0.015070   -0.376765   -0.222326
    4.800000    0.687496    1.044772    1.517056   -0.234820   -0.166411   -0.237878
    4.900000    1.813178    1.239667    1.971797   -0.082733    0.153076    0.116083
    5.000000    1.709174    1.387541    1.658198    0.171582    0.223892    0.159064
    5.100000    1.326781    1.475412    1.455187    0.075970    0.115784    0.010390
    5.200000    1.392001    1.471963    1.474195    0.001012    0.116517   -0.114575
    5.300000    1.333435    1.713616    1.898054    0.122357    0.175348   -0.212060
    5.400000    1.610202    2.229555    2.024221    0.036564    0.571800   -0.396219
    5.500000    2.040521    2.140125    2.075786    0.034904    0.471274   -0.430943
    5.600000    2.567098    2.477866    2.093067   -0.372592    0.395279   -0.440058
    5.700000    2.649334    2.839567    2.865435   -0.206902    0.630134   -0.429524
    5.800000    2.207591    2.614499    1.449289   -0.253693    0.429530    0.057500
    5.900000    3.045942    3.583165    2.795186   -0.023902    0.762307    0.129073
    6.000000    2.489753    2.508593    2.082240   -0.045560    0.189554    0.207468
    6.100000    3.533882    3.084111    3.241866   -0.268522    0.214206    1.092458
    6.200000    2.762537    3.062002    2.675025   -0.286657   -0.074265    0.383423
    6.300000    2.614308    2.993225    2.695546   -0.135967    0.170061    0.161878
    6.400000    2.783893    3.067955    3.798545   -0.139307    0.291108    0.471716
    6.500000    4.372435    3.667015    5.070850   -0.684010   -0.445595    1.615629
    6.600000    2.517476    2.808975    2.949868   -0.094573   -0.048621    0.721111
    6.700000    3.008213    3.827838    3.450505   -0.767741   -0.791646    0.887592
    6.800000    3.890402    5.781764    3.664979   -0.824944   -0.952367    0.041219
    6.900000    2.789227    3.866874    3.206294   -0.418903   -0.377163    0.003655
    7.000000    2.535892    3.424975    3.293339   -0.549665   -0.004983    0.118887
    7.100000    2.411466    2.700862    3.214947   -0.456668   -0.140896    0.048613
    7.200000    3.165673    3.266906    2.665211   -0.845479   -0.126699    0.243596
    7.300000    6.620338    4.501387    3.664689   -0.334300   -0.562613   -1.653328
    7.400000    3.011578    2.843586    2.454679   -0.642401   -0.016291   -0.359303
    7.500000    2.710722    2.836319    2.278505   -0.371340   -0.127365   -0.286383
    7.600000    2.744892    2.610243    1.927815   -0.468100    0.093386   -0.021338
    7.700000    2.347983    2.316519    2.411301   -0.196426    0.111108   -0.349879
    7.800000    1.976451    1.964842    2.358726   -0.065952    0.121422   -0.284661
    7.900000    2.455523    2.643245    2.406478   -0.208208   -0.053014   -0.284383
    8.000000    2.019425    1.910745    2.422074   -0.091126    0.082099   -0.128135
    8.100000    2.211570    1.953107    2.929714   -0.156629    0.035279   -0.200688
    8.200000    2.177529    1.713042    2.338685    0.083460    0.010454   -0.123621
    8.300000    2.259474    1.953882    2.482039    0.194110   -0.114190    0.091357
    8.400000    2.133489    1.928034    2.581195    0.392302   -0.202272    0.296403
    8.500000    1.966007    1.827618    2.554379    0.120135   -0.302817    0.095582
    8.600000    1.860746    1.863914    2.107061    0.250979   -0.069969    0.135067
    8.700000    2.100756    2.066798    2.355850    0.460189    0.050749    0.137304
    8.800000    2.423396    2.285205    2.025143    0.640939   -0.019640    0.106786
    8.900000    2.240155    2.211009    2.084985    0.626220    0.236207    0.239961
    9.000000    2.225890    1.823536    2.091417    0.460081    0.172992    0.127487
    9.100000    2.526718    2.199005    2.282929    0.420375   -0.021002    0.094361
    9.200000    2.754931    2.410183    2.179341    0.483869   -0.007237   -0.045402
    9.300000    3.409181    2.764636    2.388239    0.426175   -0.043831   -0.163269
    9.400000    3.026953    2.653189    2.180980    0.305114   -0.000721   -0.054172
    9.500000    3.041708    2.622423    2.293000    0.134878    0.047329    0.126940
    9.600000    3.052786    3.034441    2.295618    0.194594   -0.036146    0.079207
    9.700000    2.803890    2.770887    2.125515   -0.013249    0.002883   -0.066425
    9.800000    2.913123    2.784051    2.618891   -0.144130   -0.026221   -0.041585
    9.900000    2.860534    2.775410    2.492511   -0.265472   -0.122727   -0.089322
   10.000000    2.823075    2.805986    2.679376   -0.159068    0.071192   -0.178552
   10.100000    2.749899    2.664896    2.508895   -0.133920   -0.061769   -0.060499
   10.200000    2.478966    2.596443    2.432387   -0.211304   -0.165870   -0.049342
   10.300000    2.702064    2.578910    2.796059    0.025680   -0.121727   -0.091074
   10.400000    2.700466    2.543254    2.715000    0.048478   -0.102743    0.075255
   10.500000    2.546514    2.470769    2.472480    0.038949   -0.116936   -0.052126
   10.600000    2.586946    2.473366    2.522862    0.000081   -0.023182   -0.067911
   10.700000    2.547456    2.588723    2.473932   -0.103294   -0.193470   -0.035032
   10.800000    2.734295    2.727376    2.335709   -0.198119   -0.114740   -0.092682
   10.900000    2.566226    2.863790    2.485564   -0.127406   -0.123062   -0.188642
   11.000000    2.664838    2.752404    2.474336    0.021479   -0.188247   -0.174795
   11.100000    2.732665    2.714918    2.570448    0.160640   -0.152481   -0.213734
   11.200000    2.987105    2.837627    2.737099    0.130235   -0.223639   -0.301626
   11.300000    2.800727    2.764984    2.550533    0.095903   -0.171282   -0.263158
   11.400000    2.860925    2.790610    2.597129    0.073057   -0.134132   -0.194985
   11.500000    2.919031    2.880121    2.838202    0.097306   -0.028811   -0.035082
   11.600000    2.817144    2.771526    2.753265    0.195297   -0.058267   -0.017132
   11.700000    2.951996    2.904544    2.852516    0.121881    0.033627   -0.057712
   11.800000    2.785661    2.818882    2.668424   -0.021697    0.011601   -0.011558
   11.900000    2.711379    2.589619    2.769057    0.019091   -0.044187   -0.046728
   12.000000    2.637441    2.782530    2.657154   -0.076575   -0.002266   -0.038924
   12.100000    2.751400    2.991921    2.771327   -0.100978    0.012285   -0.000035
   12.200000    2.802150    2.815288    2.632033   -0.177245   -0.072832    0.028271
   12.300000    2.888918    2.781069    2.695012   -0.070027   -0.044999    0.064125
   12.400000    2.508727    2.574215    2.528591   -0.128908   -0.027209    0.077724
   12.500000    2.482133    2.495409    2.453008   -0.170775    0.126136    0.043201
   12.600000    2.360328    2.619621    2.513662   -0.201938    0.098007    0.063446
   12.700000    2.327480    2.434618    2.363284   -0.243073    0.161222    0.185645
   12.800000    2.104817    2.248786    2.290041   -0.106271    0.028229    0.130059
   12.900000    2.292389    2.464392    2.454662   -0.005870    0.018398    0.156172
   13.000000    2.283342    2.608731    2.401577   -0.062759    0.130187    0.005000
   13.100000    2.255940    2.363420    2.500642   -0.011105   -0.040507    0.142252
   13.200000    2.206535    2.230479    2.301137    0.101812    0.017217    0.114958
   13.300000    2.582840    2.247727    2.356003    0.153882    0.082081    0.162823
   13.400000    2.110469    2.030568    2.247505    0.036690    0.034760    0.095239
   13.500000    2.353354    2.255665    2.056460   -0.004473    0.044305    0.093883
   13.600000    2.335510    2.216910    2.064825    0.033980    0.010190    0.133112
   13.700000    2.376992    2.106438    2.175169    0.172018    0.093012    0.043002
   14.000000    2.216844    2.269235    2.175877    0.130984    0.118932    0.005266
   14.500000    2.043271    1.893703    2.155989    0.023653    0.101844   -0.012545
   15.000000    1.767164    1.838085    2.034503   -0.014257    0.022240    0.007609
   15.500000    1.816938    1.914414    1.715246   -0.114473   -0.026621   -0.095964
   16.000000    1.961466    1.920564    2.126521   -0.030461    0.069921   -0.036746
   16.500000    1.739339    1.772417    1.908181   -0.099050    0.067988   -0.000071
   17.000000    1.594459    1.608547    1.776258   -0.039480   -0.084551    0.000983
   17.500000    1.490454    1.461332    1.549767    0.004713    0.013289    0.006900
   18.000000    1.457576    1.497156    1.558552   -0.030592   -0.025443   -0.058004
   18.500000    1.459542    1.506471    1.338480   -0.067883   -0.003360   -0.039872
   19.000000    1.277842    1.320207    1.281885   -0.109084   -0.051510   -0.030097
   19.500000    1.183086    1.252907    1.280204   -0.028494   -0.043206    0.003249
   20.000000    1.244230    1.255123    1.293211   -0.026756   -0.066414   -0.012150
   20.500000    1.101806    1.126381    1.049593   -0.002917    0.045182   -0.016247
   21.000000    1.073971    1.067973    0.963075    0.061785    0.056518    0.010451
   21.500000    1.109362    1.084762    1.040460    0.024113    0.039094    0.049662
   22.000000    1.129112    1.029051    1.086935    0.113189    0.000224    0.004572
   22.500000    1.442088    1.273434    1.101838    0.266583   -0.006758    0.011815
   23.000000    1.174016    1.407800    1.336162    0.107251   -0.048224   -0.007106
   23.500000    1.017606    0.940569    1.266569    0.110666    0.005173   -0.004882
   24.000000    1.121602    0.986738    1.000697    0.069668   -0.010743    0.009619
```

Every transition under 30 eV was moved up by the 0.851 eV that brings the gap to HSE06's, with its dipole kept, and ε₁ was found again. That takes the mean static permittivity from 3.40 to 3.20, with principal values from 3.16 to 3.26.

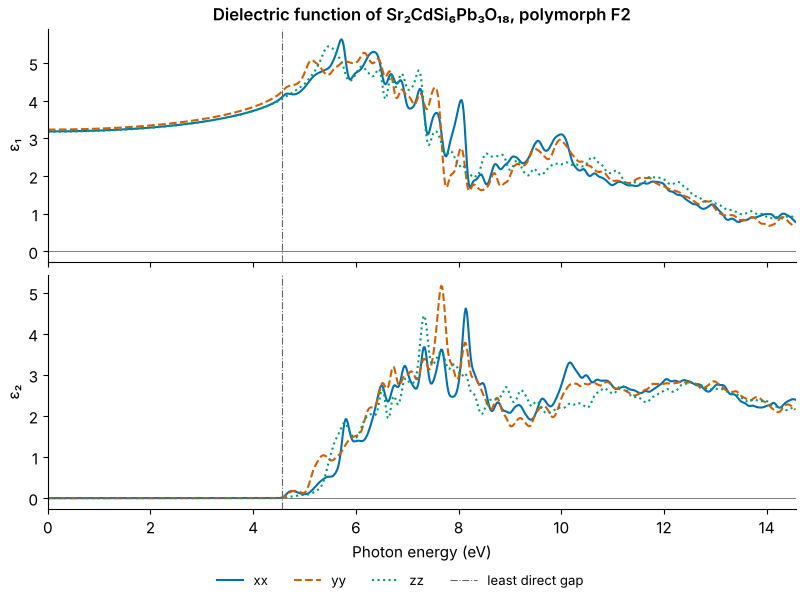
The real (top) and imaginary (bottom) diagonal parts of the dielectric tensor from independent transitions in r²SCAN+rVV10, moved up by 0.85 eV to HSE06's gap, smoothed by 0.05 eV.

The table gives the tensor that results, in the axes above, each value as a mean over 0.02 eV. The complex index is n + ik = √ε, the absorption coefficient is α = 4πk/λ, and the reflectance face on is |(√ε − 1)/(√ε + 1)|². In the table n, k and α are those of the mean of the tensor's diagonal, and R is the mean over its three principal polarisations.

| Energy (eV) | ε₁ xx | ε₁ yy | ε₁ zz | ε₁ xy | ε₁ xz | ε₁ yz | ε₂ xx | ε₂ yy | ε₂ zz | ε₂ xy | ε₂ xz | ε₂ yz | n | k | α (1/µm) | R (%) |
| --- | --- | --- | --- | --- | --- | --- | --- | --- | --- | --- | --- | --- | --- | --- | --- | --- |
| 0.0 | 3.19 | 3.24 | 3.18 | -0.04 | 0.00 | 0.00 | 0.00 | 0.00 | 0.00 | 0.00 | 0.00 | 0.00 | 1.789 | 0.000 | 0.00 | 8.0 |
| 0.5 | 3.19 | 3.24 | 3.19 | -0.04 | 0.00 | 0.00 | 0.00 | 0.00 | 0.00 | 0.00 | 0.00 | 0.00 | 1.791 | 0.000 | 0.00 | 8.0 |
| 1.0 | 3.21 | 3.26 | 3.20 | -0.04 | 0.00 | 0.00 | 0.00 | 0.00 | 0.00 | 0.00 | 0.00 | 0.00 | 1.796 | 0.000 | 0.00 | 8.1 |
| 1.5 | 3.24 | 3.30 | 3.23 | -0.04 | 0.00 | 0.00 | 0.00 | 0.00 | 0.00 | 0.00 | 0.00 | 0.00 | 1.805 | 0.000 | 0.00 | 8.2 |
| 2.0 | 3.29 | 3.35 | 3.28 | -0.04 | 0.00 | 0.00 | 0.00 | 0.00 | 0.00 | 0.00 | 0.00 | 0.00 | 1.818 | 0.000 | 0.00 | 8.4 |
| 2.5 | 3.35 | 3.42 | 3.35 | -0.04 | 0.00 | 0.01 | 0.00 | 0.00 | 0.00 | 0.00 | 0.00 | 0.00 | 1.836 | 0.000 | 0.00 | 8.7 |
| 3.0 | 3.44 | 3.51 | 3.44 | -0.05 | 0.00 | 0.01 | 0.00 | 0.00 | 0.00 | 0.00 | 0.00 | 0.00 | 1.861 | 0.000 | 0.00 | 9.1 |
| 3.5 | 3.56 | 3.64 | 3.56 | -0.05 | 0.00 | 0.01 | 0.00 | 0.00 | 0.00 | 0.00 | 0.00 | 0.00 | 1.894 | 0.000 | 0.00 | 9.5 |
| 3.6 | 3.59 | 3.68 | 3.59 | -0.05 | 0.00 | 0.01 | 0.00 | 0.00 | 0.00 | 0.00 | 0.00 | 0.00 | 1.902 | 0.000 | 0.00 | 9.7 |
| 3.7 | 3.62 | 3.71 | 3.62 | -0.05 | 0.00 | 0.01 | 0.00 | 0.00 | 0.00 | 0.00 | 0.00 | 0.00 | 1.911 | 0.000 | 0.00 | 9.8 |
| 3.8 | 3.66 | 3.75 | 3.65 | -0.05 | 0.00 | 0.01 | 0.00 | 0.00 | 0.00 | 0.00 | 0.00 | 0.00 | 1.920 | 0.000 | 0.00 | 9.9 |
| 3.9 | 3.69 | 3.79 | 3.69 | -0.05 | 0.00 | 0.01 | 0.00 | 0.00 | 0.00 | 0.00 | 0.00 | 0.00 | 1.930 | 0.000 | 0.00 | 10.1 |
| 4.0 | 3.73 | 3.84 | 3.73 | -0.05 | -0.01 | 0.01 | 0.00 | 0.00 | 0.00 | 0.00 | 0.00 | 0.00 | 1.941 | 0.000 | 0.00 | 10.2 |
| 4.1 | 3.78 | 3.89 | 3.77 | -0.05 | -0.01 | 0.01 | 0.00 | 0.00 | 0.00 | 0.00 | 0.00 | 0.00 | 1.952 | 0.000 | 0.00 | 10.4 |
| 4.2 | 3.82 | 3.94 | 3.82 | -0.05 | -0.01 | 0.01 | 0.00 | 0.00 | 0.00 | 0.00 | 0.00 | 0.00 | 1.965 | 0.000 | 0.00 | 10.6 |
| 4.3 | 3.88 | 4.01 | 3.87 | -0.05 | -0.01 | 0.01 | 0.00 | 0.00 | 0.00 | 0.00 | 0.00 | 0.00 | 1.980 | 0.000 | 0.00 | 10.8 |
| 4.4 | 3.94 | 4.08 | 3.93 | -0.05 | -0.02 | 0.01 | 0.00 | 0.00 | 0.00 | 0.00 | 0.00 | 0.00 | 1.996 | 0.000 | 0.00 | 11.0 |
| 4.5 | 4.02 | 4.17 | 4.00 | -0.06 | -0.02 | 0.01 | 0.00 | 0.00 | 0.00 | 0.00 | 0.00 | 0.00 | 2.015 | 0.000 | 0.00 | 11.3 |
| 4.6 | 4.15 | 4.31 | 4.08 | -0.07 | -0.04 | 0.02 | 0.01 | 0.01 | 0.00 | 0.00 | 0.00 | 0.00 | 2.045 | 0.002 | 0.07 | 11.8 |
| 4.7 | 4.19 | 4.41 | 4.16 | -0.06 | -0.04 | 0.03 | 0.18 | 0.14 | 0.03 | -0.04 | -0.05 | 0.02 | 2.063 | 0.029 | 1.37 | 12.0 |
| 4.8 | 4.16 | 4.42 | 4.24 | -0.02 | 0.00 | 0.01 | 0.17 | 0.19 | 0.04 | -0.04 | -0.05 | 0.02 | 2.068 | 0.032 | 1.58 | 12.1 |
| 4.9 | 4.22 | 4.49 | 4.34 | 0.01 | 0.01 | -0.01 | 0.12 | 0.15 | 0.07 | -0.03 | -0.03 | 0.01 | 2.086 | 0.027 | 1.34 | 12.4 |
| 5.0 | 4.34 | 4.70 | 4.44 | 0.06 | 0.02 | 0.00 | 0.09 | 0.10 | 0.08 | -0.03 | -0.02 | 0.00 | 2.120 | 0.022 | 1.10 | 12.9 |
| 5.1 | 4.54 | 5.11 | 4.61 | 0.17 | 0.02 | 0.02 | 0.13 | 0.38 | 0.10 | 0.12 | 0.05 | 0.09 | 2.180 | 0.047 | 2.42 | 13.8 |
| 5.2 | 4.69 | 5.02 | 4.79 | 0.02 | -0.12 | -0.17 | 0.26 | 0.83 | 0.15 | 0.28 | 0.05 | 0.06 | 2.201 | 0.095 | 4.99 | 14.2 |
| 5.3 | 4.77 | 4.97 | 5.03 | -0.10 | -0.16 | -0.21 | 0.41 | 1.02 | 0.23 | 0.30 | -0.08 | -0.14 | 2.222 | 0.125 | 6.71 | 14.6 |
| 5.4 | 4.84 | 4.73 | 5.46 | -0.27 | -0.14 | -0.16 | 0.48 | 1.05 | 0.48 | 0.26 | -0.16 | -0.31 | 2.243 | 0.150 | 8.20 | 14.9 |
| 5.5 | 4.86 | 4.66 | 5.43 | -0.39 | 0.01 | 0.15 | 0.51 | 0.88 | 0.99 | 0.15 | -0.26 | -0.45 | 2.240 | 0.178 | 9.90 | 14.9 |
| 5.6 | 5.19 | 4.91 | 5.27 | -0.39 | 0.09 | 0.41 | 0.59 | 0.98 | 1.45 | -0.16 | -0.23 | -0.31 | 2.274 | 0.222 | 12.61 | 15.6 |
| 5.7 | 5.69 | 4.98 | 5.14 | -0.08 | 0.31 | 0.52 | 0.77 | 1.03 | 1.58 | -0.25 | -0.23 | -0.07 | 2.308 | 0.244 | 14.07 | 16.1 |
| 5.8 | 5.02 | 5.04 | 4.59 | 0.01 | 0.14 | 0.35 | 2.33 | 1.31 | 1.92 | 0.11 | 0.25 | 0.22 | 2.249 | 0.412 | 24.23 | 16.1 |
| 5.9 | 4.51 | 4.98 | 4.51 | -0.22 | -0.11 | 0.19 | 1.38 | 1.49 | 1.54 | 0.15 | 0.11 | 0.19 | 2.186 | 0.336 | 20.08 | 14.8 |
| 6.0 | 4.79 | 4.98 | 4.69 | -0.27 | -0.14 | 0.23 | 1.41 | 1.56 | 1.44 | -0.07 | -0.05 | 0.08 | 2.220 | 0.331 | 20.12 | 15.2 |
| 6.1 | 4.81 | 5.20 | 4.99 | -0.18 | -0.14 | 0.34 | 1.40 | 1.56 | 1.68 | 0.07 | -0.16 | 0.13 | 2.263 | 0.342 | 21.13 | 15.9 |
| 6.2 | 5.11 | 5.29 | 4.77 | -0.30 | -0.08 | 0.43 | 1.47 | 2.15 | 2.02 | 0.02 | -0.42 | 0.52 | 2.285 | 0.411 | 25.86 | 16.6 |
| 6.3 | 5.32 | 4.97 | 4.67 | -0.35 | 0.09 | 0.09 | 1.82 | 2.25 | 2.09 | 0.02 | -0.39 | 0.57 | 2.278 | 0.451 | 28.77 | 16.9 |
| 6.4 | 5.35 | 5.15 | 4.70 | -0.57 | 0.22 | 0.02 | 2.30 | 2.20 | 1.88 | -0.14 | -0.42 | 0.36 | 2.298 | 0.462 | 30.00 | 17.1 |
| 6.5 | 4.83 | 5.03 | 4.86 | -0.21 | 0.45 | 0.10 | 3.04 | 3.05 | 3.09 | -0.41 | -0.59 | 0.68 | 2.312 | 0.662 | 43.58 | 19.1 |
| 6.6 | 4.34 | 4.51 | 3.66 | -0.19 | 0.84 | -0.23 | 2.17 | 2.42 | 1.70 | -0.15 | -0.08 | 0.43 | 2.103 | 0.499 | 33.36 | 14.9 |
| 6.7 | 4.93 | 5.01 | 5.18 | -0.10 | 0.67 | -0.10 | 2.66 | 3.35 | 2.78 | -0.19 | 0.15 | 0.67 | 2.331 | 0.629 | 42.69 | 18.9 |
| 6.8 | 4.26 | 3.84 | 4.22 | -0.23 | 0.66 | -0.63 | 2.62 | 2.64 | 2.04 | 0.03 | 0.21 | 0.27 | 2.107 | 0.577 | 39.76 | 15.7 |
| 6.9 | 4.80 | 4.55 | 4.94 | -0.41 | 0.88 | -0.52 | 3.10 | 2.97 | 2.67 | -0.14 | 0.49 | 0.20 | 2.274 | 0.640 | 44.79 | 18.2 |
| 7.0 | 3.61 | 4.16 | 4.11 | -0.27 | -0.07 | -0.55 | 3.01 | 2.86 | 2.85 | -0.30 | 0.72 | 0.06 | 2.106 | 0.691 | 49.01 | 16.9 |
| 7.1 | 3.80 | 3.95 | 4.37 | -0.16 | 0.09 | -0.31 | 2.84 | 3.24 | 2.88 | -0.28 | 0.19 | 0.04 | 2.130 | 0.701 | 50.41 | 17.2 |
| 7.2 | 4.11 | 4.07 | 4.92 | -0.33 | 0.51 | -0.48 | 2.53 | 2.65 | 2.92 | 0.00 | 0.29 | 0.23 | 2.179 | 0.619 | 45.17 | 16.9 |
| 7.3 | 4.51 | 4.19 | 4.50 | -0.56 | 0.68 | -0.79 | 3.88 | 3.55 | 4.70 | -0.73 | 1.26 | -0.51 | 2.277 | 0.888 | 65.70 | 20.5 |
| 7.4 | 2.61 | 3.52 | 2.39 | 0.00 | -0.55 | -0.34 | 2.81 | 3.01 | 3.67 | -0.15 | 0.83 | 0.02 | 1.883 | 0.841 | 63.05 | 17.0 |
| 7.5 | 3.65 | 4.37 | 3.23 | -0.60 | -0.40 | -0.89 | 2.82 | 3.41 | 3.14 | -0.48 | 0.83 | -0.38 | 2.077 | 0.751 | 57.12 | 17.4 |
| 7.6 | 3.80 | 4.49 | 3.18 | -0.17 | -1.00 | -0.31 | 3.13 | 4.36 | 3.38 | -0.78 | 0.62 | -0.79 | 2.132 | 0.850 | 65.50 | 19.3 |
| 7.7 | 2.55 | 1.83 | 2.63 | 0.25 | -0.62 | 0.31 | 3.86 | 5.44 | 3.62 | -0.64 | -0.09 | -0.83 | 1.903 | 1.132 | 88.34 | 21.6 |
| 7.8 | 2.68 | 1.81 | 2.55 | 0.01 | -0.41 | 0.38 | 2.32 | 3.06 | 2.96 | -0.36 | 0.07 | 0.04 | 1.730 | 0.804 | 63.55 | 14.9 |
| 7.9 | 3.07 | 1.75 | 2.44 | 0.12 | -0.51 | 0.06 | 2.46 | 3.27 | 3.34 | -0.61 | 0.13 | -0.28 | 1.774 | 0.852 | 68.26 | 16.2 |
| 8.0 | 3.75 | 2.62 | 2.05 | -0.03 | -0.42 | 0.09 | 2.68 | 2.74 | 3.24 | -0.40 | -0.06 | -0.01 | 1.848 | 0.781 | 63.30 | 15.7 |
| 8.1 | 4.44 | 2.86 | 2.53 | 0.21 | -1.09 | -0.06 | 4.09 | 3.78 | 2.96 | -1.03 | 0.02 | -0.26 | 2.018 | 0.894 | 73.43 | 18.8 |
| 8.2 | 0.82 | 1.12 | 1.64 | 0.33 | 0.12 | 0.35 | 3.24 | 2.90 | 2.47 | -0.56 | -0.25 | -0.03 | 1.466 | 0.978 | 81.31 | 17.0 |
| 8.3 | 1.97 | 1.86 | 2.14 | 0.56 | -0.12 | 0.07 | 3.25 | 3.02 | 2.74 | -0.46 | -0.58 | -0.11 | 1.673 | 0.898 | 75.55 | 16.0 |
| 8.4 | 2.00 | 1.66 | 1.99 | 0.45 | 0.08 | 0.25 | 2.65 | 2.84 | 2.09 | -0.56 | -0.12 | 0.14 | 1.586 | 0.796 | 67.74 | 13.7 |
| 8.5 | 1.76 | 1.68 | 2.69 | 0.65 | -0.19 | 0.07 | 3.14 | 2.50 | 2.14 | -0.31 | -0.34 | 0.00 | 1.634 | 0.793 | 68.33 | 14.3 |
| 8.6 | 1.84 | 1.73 | 2.48 | 0.61 | 0.06 | 0.05 | 2.16 | 2.18 | 2.45 | -0.09 | -0.22 | 0.16 | 1.588 | 0.711 | 62.01 | 12.3 |
| 8.7 | 2.48 | 2.33 | 2.57 | 0.38 | 0.02 | -0.12 | 2.16 | 2.36 | 2.45 | -0.09 | -0.22 | 0.05 | 1.709 | 0.679 | 59.91 | 12.5 |
| 8.8 | 2.06 | 1.56 | 2.53 | 0.54 | 0.18 | 0.02 | 2.37 | 2.35 | 2.46 | -0.15 | -0.22 | -0.01 | 1.612 | 0.742 | 66.16 | 13.1 |
| 8.9 | 2.43 | 1.95 | 2.74 | 0.48 | 0.09 | -0.05 | 2.11 | 2.10 | 2.72 | -0.23 | -0.16 | 0.01 | 1.686 | 0.685 | 61.80 | 12.5 |
| 9.0 | 2.41 | 1.94 | 2.07 | 0.71 | 0.21 | -0.07 | 1.94 | 1.66 | 2.42 | 0.01 | -0.13 | -0.05 | 1.593 | 0.630 | 57.42 | 11.0 |
| 9.1 | 2.44 | 2.26 | 2.35 | 0.64 | 0.35 | -0.16 | 2.21 | 1.79 | 2.20 | 0.15 | -0.05 | -0.05 | 1.655 | 0.624 | 57.60 | 11.2 |
| 9.2 | 2.37 | 2.30 | 2.41 | 0.58 | 0.21 | -0.12 | 2.36 | 2.03 | 2.77 | 0.27 | 0.20 | -0.17 | 1.691 | 0.706 | 65.81 | 12.6 |
| 9.3 | 2.38 | 2.34 | 2.18 | 0.34 | -0.01 | -0.02 | 2.02 | 1.80 | 2.46 | 0.22 | 0.09 | -0.25 | 1.644 | 0.636 | 59.98 | 11.1 |
| 9.4 | 2.56 | 2.59 | 1.98 | 0.51 | 0.06 | 0.25 | 1.84 | 1.59 | 2.08 | 0.19 | 0.06 | -0.16 | 1.639 | 0.560 | 53.38 | 10.2 |
| 9.5 | 2.87 | 2.68 | 2.15 | 0.53 | 0.04 | 0.25 | 2.04 | 2.12 | 2.49 | 0.36 | 0.11 | -0.01 | 1.726 | 0.642 | 61.82 | 12.1 |
| 9.6 | 2.91 | 2.64 | 2.01 | 0.41 | 0.03 | 0.11 | 2.56 | 2.26 | 2.24 | 0.72 | 0.12 | 0.06 | 1.727 | 0.681 | 66.29 | 12.5 |
| 9.7 | 2.61 | 2.48 | 2.20 | 0.09 | -0.01 | 0.16 | 2.36 | 2.25 | 2.05 | 0.60 | 0.20 | 0.14 | 1.691 | 0.656 | 64.50 | 11.8 |
| 9.8 | 2.82 | 2.44 | 2.27 | 0.00 | -0.15 | -0.04 | 2.20 | 1.95 | 2.09 | 0.43 | 0.20 | 0.15 | 1.699 | 0.613 | 60.86 | 11.3 |
| 9.9 | 3.07 | 2.87 | 2.35 | 0.02 | -0.15 | -0.15 | 2.48 | 2.09 | 2.20 | 0.47 | 0.10 | 0.12 | 1.780 | 0.634 | 63.65 | 12.5 |
| 10.0 | 3.18 | 3.06 | 2.28 | -0.05 | -0.19 | -0.03 | 2.71 | 2.46 | 2.13 | 0.44 | 0.02 | -0.04 | 1.814 | 0.671 | 68.03 | 13.3 |
| 10.1 | 2.98 | 2.81 | 2.42 | -0.22 | -0.19 | -0.09 | 3.16 | 2.63 | 2.21 | 0.50 | -0.05 | 0.06 | 1.811 | 0.737 | 75.44 | 14.2 |
| 10.2 | 2.31 | 2.49 | 2.18 | -0.33 | 0.00 | -0.06 | 3.33 | 2.77 | 2.26 | 0.33 | -0.13 | 0.03 | 1.726 | 0.808 | 83.51 | 14.7 |
| 10.3 | 2.22 | 2.46 | 2.31 | -0.37 | 0.07 | -0.04 | 3.16 | 2.96 | 2.41 | 0.19 | 0.02 | -0.13 | 1.733 | 0.819 | 85.54 | 15.0 |
| 10.4 | 2.11 | 2.47 | 2.24 | -0.24 | -0.15 | -0.10 | 2.70 | 2.63 | 2.28 | 0.11 | 0.18 | 0.04 | 1.684 | 0.752 | 79.26 | 13.4 |
| 10.5 | 1.94 | 2.13 | 2.23 | -0.37 | -0.20 | -0.04 | 3.10 | 2.66 | 2.14 | 0.22 | 0.01 | -0.04 | 1.654 | 0.795 | 84.66 | 14.0 |
| 10.6 | 1.91 | 2.09 | 2.51 | -0.47 | -0.11 | -0.07 | 2.74 | 2.87 | 2.39 | -0.04 | -0.11 | -0.04 | 1.673 | 0.796 | 85.49 | 14.2 |
| 10.7 | 1.91 | 2.03 | 2.32 | -0.27 | -0.13 | -0.08 | 3.00 | 2.88 | 2.69 | -0.24 | -0.01 | 0.05 | 1.677 | 0.853 | 92.47 | 15.1 |
| 10.8 | 2.01 | 2.19 | 2.39 | -0.13 | -0.12 | -0.01 | 2.89 | 2.76 | 2.76 | -0.21 | -0.18 | -0.11 | 1.696 | 0.826 | 90.45 | 14.7 |
| 10.9 | 1.89 | 2.03 | 2.09 | -0.12 | -0.01 | -0.17 | 2.92 | 2.94 | 2.63 | -0.16 | -0.06 | -0.04 | 1.654 | 0.855 | 94.47 | 14.9 |
| 11.0 | 1.65 | 1.81 | 1.99 | 0.00 | 0.00 | -0.15 | 2.79 | 2.74 | 2.53 | -0.20 | -0.18 | -0.16 | 1.590 | 0.844 | 94.13 | 14.3 |
| 11.1 | 1.80 | 1.84 | 2.15 | 0.12 | -0.02 | -0.06 | 2.72 | 2.70 | 2.74 | -0.03 | -0.02 | -0.24 | 1.622 | 0.838 | 94.31 | 14.4 |
| 11.2 | 1.81 | 1.84 | 1.88 | 0.03 | 0.03 | -0.01 | 2.74 | 2.73 | 2.73 | -0.09 | 0.02 | -0.18 | 1.603 | 0.854 | 96.90 | 14.5 |
| 11.3 | 1.70 | 1.84 | 1.72 | 0.03 | -0.13 | 0.01 | 2.73 | 2.65 | 2.57 | -0.07 | 0.03 | -0.13 | 1.570 | 0.844 | 96.66 | 14.2 |
| 11.4 | 1.75 | 1.83 | 1.80 | -0.03 | -0.11 | 0.02 | 2.70 | 2.51 | 2.42 | 0.00 | -0.15 | -0.11 | 1.566 | 0.812 | 93.88 | 13.5 |
| 11.5 | 1.73 | 1.96 | 1.79 | -0.09 | -0.05 | -0.07 | 2.58 | 2.56 | 2.49 | -0.08 | -0.08 | -0.11 | 1.574 | 0.808 | 94.16 | 13.5 |
| 11.6 | 1.91 | 2.05 | 1.85 | -0.05 | -0.11 | 0.06 | 2.56 | 2.63 | 2.32 | -0.14 | -0.06 | -0.16 | 1.597 | 0.783 | 92.05 | 13.2 |
| 11.7 | 1.76 | 2.01 | 2.03 | 0.12 | -0.16 | 0.03 | 2.53 | 2.57 | 2.31 | -0.21 | -0.10 | -0.08 | 1.592 | 0.776 | 91.99 | 13.0 |
| 11.8 | 1.80 | 1.72 | 1.86 | 0.19 | -0.06 | -0.01 | 2.70 | 2.77 | 2.47 | 0.01 | -0.21 | -0.09 | 1.580 | 0.837 | 100.10 | 14.1 |
| 11.9 | 1.87 | 1.79 | 1.99 | 0.19 | -0.04 | 0.04 | 2.76 | 2.84 | 2.58 | 0.03 | -0.19 | -0.07 | 1.613 | 0.846 | 102.09 | 14.5 |
| 12.0 | 1.89 | 1.78 | 1.97 | 0.08 | -0.05 | 0.02 | 2.85 | 2.80 | 2.59 | 0.15 | -0.27 | -0.19 | 1.613 | 0.851 | 103.52 | 14.5 |
| 12.1 | 1.53 | 1.64 | 1.75 | -0.03 | 0.11 | 0.12 | 2.82 | 2.77 | 2.65 | 0.16 | -0.29 | -0.17 | 1.555 | 0.883 | 108.30 | 14.9 |
| 12.2 | 1.62 | 1.64 | 1.80 | -0.02 | 0.19 | 0.14 | 2.90 | 2.81 | 2.55 | 0.09 | -0.24 | -0.12 | 1.567 | 0.878 | 108.54 | 14.9 |
| 12.3 | 1.50 | 1.61 | 1.87 | -0.01 | 0.26 | 0.20 | 2.75 | 2.80 | 2.70 | 0.00 | -0.12 | -0.12 | 1.561 | 0.881 | 109.80 | 15.0 |
| 12.4 | 1.36 | 1.40 | 1.63 | 0.05 | 0.20 | 0.18 | 2.90 | 2.83 | 2.75 | 0.09 | 0.02 | -0.05 | 1.525 | 0.927 | 116.49 | 15.8 |
| 12.5 | 1.35 | 1.41 | 1.62 | -0.12 | 0.13 | 0.22 | 2.81 | 2.82 | 2.86 | 0.28 | 0.00 | 0.02 | 1.524 | 0.929 | 117.65 | 15.8 |
| 12.6 | 1.28 | 1.37 | 1.50 | -0.24 | 0.15 | 0.13 | 2.65 | 2.75 | 2.74 | 0.05 | 0.07 | 0.05 | 1.488 | 0.912 | 116.46 | 15.4 |
| 12.7 | 1.13 | 1.21 | 1.46 | -0.13 | 0.09 | 0.04 | 2.80 | 2.64 | 2.79 | 0.03 | -0.04 | 0.04 | 1.464 | 0.936 | 120.49 | 15.8 |
| 12.8 | 1.13 | 1.36 | 1.29 | -0.19 | 0.14 | 0.11 | 2.61 | 2.74 | 2.71 | -0.04 | -0.05 | -0.05 | 1.454 | 0.923 | 119.74 | 15.5 |
| 12.9 | 1.25 | 1.36 | 1.37 | -0.16 | 0.18 | 0.09 | 2.56 | 2.77 | 2.65 | -0.12 | -0.05 | 0.01 | 1.467 | 0.907 | 118.54 | 15.1 |
| 13.0 | 1.24 | 1.12 | 1.25 | -0.13 | 0.17 | 0.05 | 2.76 | 2.84 | 2.68 | -0.15 | 0.04 | -0.04 | 1.452 | 0.950 | 125.20 | 16.1 |
| 13.1 | 1.04 | 1.02 | 1.25 | 0.00 | 0.16 | 0.11 | 2.67 | 2.72 | 2.65 | -0.15 | 0.07 | -0.12 | 1.414 | 0.948 | 125.83 | 16.0 |
| 13.2 | 0.83 | 0.97 | 1.14 | -0.06 | 0.09 | 0.17 | 2.74 | 2.58 | 2.61 | -0.10 | 0.10 | -0.06 | 1.379 | 0.959 | 128.35 | 16.3 |
| 13.3 | 0.93 | 1.00 | 1.19 | -0.05 | 0.08 | 0.26 | 2.51 | 2.63 | 2.58 | -0.14 | 0.08 | 0.12 | 1.381 | 0.932 | 125.58 | 15.6 |
| 13.4 | 0.78 | 0.98 | 1.10 | 0.00 | 0.11 | 0.12 | 2.59 | 2.67 | 2.56 | -0.15 | 0.07 | 0.10 | 1.365 | 0.955 | 129.71 | 16.1 |
| 13.5 | 0.78 | 0.78 | 0.94 | 0.07 | 0.16 | 0.11 | 2.35 | 2.45 | 2.46 | -0.21 | 0.12 | 0.11 | 1.302 | 0.929 | 127.18 | 15.6 |
| 13.6 | 0.76 | 0.75 | 0.95 | 0.15 | 0.05 | -0.01 | 2.36 | 2.50 | 2.38 | -0.15 | 0.13 | 0.13 | 1.298 | 0.929 | 128.09 | 15.5 |
| 13.7 | 0.97 | 0.98 | 1.12 | 0.17 | 0.03 | 0.02 | 2.32 | 2.42 | 2.40 | -0.08 | 0.11 | 0.08 | 1.344 | 0.886 | 123.08 | 14.4 |
| 13.8 | 0.90 | 0.90 | 0.96 | 0.14 | -0.05 | 0.07 | 2.19 | 2.45 | 2.42 | -0.11 | 0.02 | 0.03 | 1.312 | 0.896 | 125.27 | 14.7 |
| 13.9 | 0.94 | 0.70 | 1.04 | 0.18 | 0.10 | -0.04 | 2.16 | 2.32 | 2.27 | -0.02 | 0.04 | 0.05 | 1.288 | 0.874 | 123.11 | 14.2 |
| 14.0 | 1.03 | 0.78 | 0.90 | 0.21 | 0.05 | 0.07 | 2.28 | 2.40 | 2.39 | 0.13 | 0.12 | -0.03 | 1.309 | 0.900 | 127.77 | 14.8 |
| 14.1 | 1.10 | 0.75 | 0.88 | 0.12 | 0.05 | 0.09 | 2.25 | 2.13 | 2.23 | 0.09 | 0.11 | 0.06 | 1.283 | 0.858 | 122.67 | 13.8 |
| 14.2 | 0.81 | 0.77 | 0.95 | -0.01 | -0.05 | 0.00 | 2.17 | 2.05 | 2.16 | 0.03 | 0.11 | 0.06 | 1.252 | 0.851 | 122.43 | 13.6 |
| 14.3 | 1.03 | 0.94 | 0.80 | 0.03 | -0.01 | 0.05 | 2.24 | 2.16 | 2.26 | 0.03 | 0.10 | -0.03 | 1.291 | 0.861 | 124.74 | 13.8 |
| 14.4 | 0.96 | 0.81 | 0.95 | 0.10 | -0.02 | 0.05 | 2.38 | 2.35 | 2.21 | 0.00 | 0.18 | 0.00 | 1.302 | 0.887 | 129.51 | 14.4 |
| 14.5 | 0.90 | 0.71 | 0.97 | 0.18 | -0.12 | 0.12 | 2.43 | 2.26 | 2.25 | 0.14 | 0.09 | 0.10 | 1.290 | 0.897 | 131.78 | 14.8 |
| 15.0 | 0.54 | 0.50 | 0.92 | -0.07 | -0.05 | 0.02 | 2.07 | 2.00 | 2.16 | 0.05 | 0.01 | 0.05 | 1.189 | 0.873 | 132.66 | 14.5 |
| 15.5 | 0.52 | 0.64 | 0.73 | -0.06 | 0.03 | -0.08 | 1.99 | 1.89 | 2.22 | 0.04 | -0.05 | 0.05 | 1.175 | 0.865 | 135.87 | 14.2 |
| 16.0 | 0.60 | 0.68 | 0.60 | -0.03 | -0.08 | 0.02 | 1.84 | 1.94 | 2.02 | -0.13 | -0.01 | 0.02 | 1.152 | 0.839 | 136.03 | 13.6 |
| 16.5 | 0.57 | 0.47 | 0.75 | 0.00 | 0.02 | 0.00 | 1.87 | 1.97 | 1.80 | -0.08 | 0.02 | 0.04 | 1.133 | 0.830 | 138.80 | 13.5 |
| 17.0 | 0.48 | 0.40 | 0.55 | -0.01 | 0.06 | -0.01 | 1.72 | 1.76 | 2.05 | -0.05 | 0.04 | -0.01 | 1.091 | 0.845 | 145.66 | 14.2 |
| 17.5 | 0.45 | 0.39 | 0.38 | 0.09 | 0.00 | -0.08 | 1.72 | 1.65 | 1.86 | -0.07 | 0.03 | -0.03 | 1.047 | 0.830 | 147.30 | 14.2 |
| 18.0 | 0.41 | 0.37 | 0.28 | 0.07 | 0.02 | -0.04 | 1.58 | 1.60 | 1.62 | 0.02 | 0.03 | 0.01 | 0.998 | 0.801 | 146.20 | 13.9 |
| 18.5 | 0.40 | 0.52 | 0.40 | 0.01 | -0.07 | -0.08 | 1.57 | 1.55 | 1.59 | 0.03 | -0.03 | -0.07 | 1.017 | 0.772 | 144.70 | 12.9 |
| 19.0 | 0.40 | 0.36 | 0.21 | 0.02 | -0.04 | 0.00 | 1.51 | 1.59 | 1.51 | -0.01 | -0.06 | -0.05 | 0.974 | 0.790 | 152.12 | 13.9 |
| 19.5 | 0.30 | 0.33 | 0.32 | 0.02 | -0.04 | -0.01 | 1.32 | 1.36 | 1.34 | -0.11 | -0.04 | 0.00 | 0.921 | 0.728 | 143.80 | 12.7 |
| 20.0 | 0.37 | 0.32 | 0.32 | 0.14 | 0.01 | 0.00 | 1.25 | 1.30 | 1.30 | -0.07 | -0.04 | -0.02 | 0.912 | 0.704 | 142.76 | 12.2 |
| 20.5 | 0.39 | 0.33 | 0.34 | 0.08 | 0.00 | 0.02 | 1.19 | 1.26 | 1.23 | -0.02 | -0.03 | 0.00 | 0.903 | 0.678 | 140.94 | 11.5 |
| 21.0 | 0.33 | 0.26 | 0.14 | 0.09 | 0.05 | 0.07 | 1.24 | 1.17 | 1.30 | 0.01 | -0.01 | -0.04 | 0.867 | 0.713 | 151.79 | 13.3 |
| 21.5 | 0.35 | 0.31 | 0.28 | 0.08 | 0.01 | 0.01 | 1.10 | 1.11 | 1.02 | 0.03 | -0.03 | 0.04 | 0.847 | 0.636 | 138.62 | 11.3 |
| 22.0 | 0.50 | 0.42 | 0.38 | 0.06 | 0.08 | -0.01 | 1.02 | 1.06 | 1.04 | 0.02 | 0.05 | 0.02 | 0.882 | 0.588 | 131.02 | 9.3 |
| 22.5 | 0.28 | 0.23 | 0.24 | 0.08 | -0.05 | -0.06 | 0.88 | 0.84 | 0.80 | 0.03 | 0.02 | 0.04 | 0.750 | 0.558 | 127.30 | 11.2 |
| 23.0 | 0.58 | 0.68 | 0.50 | -0.02 | -0.02 | -0.01 | 1.14 | 1.06 | 0.87 | 0.16 | -0.05 | -0.01 | 0.940 | 0.546 | 127.30 | 7.5 |
| 23.5 | 0.33 | 0.37 | 0.27 | 0.04 | 0.04 | 0.03 | 1.55 | 1.30 | 1.20 | 0.25 | -0.01 | -0.08 | 0.925 | 0.730 | 173.77 | 12.7 |
| 24.0 | 0.21 | 0.12 | 0.43 | -0.06 | 0.00 | 0.00 | 1.33 | 1.39 | 1.15 | -0.05 | 0.08 | -0.12 | 0.886 | 0.728 | 177.08 | 13.3 |
| 24.5 | 0.17 | 0.15 | -0.08 | -0.06 | 0.00 | 0.07 | 1.08 | 0.99 | 1.04 | 0.12 | 0.03 | 0.03 | 0.747 | 0.691 | 171.50 | 15.5 |
| 25.0 | 0.18 | 0.30 | 0.15 | -0.09 | -0.09 | -0.02 | 1.29 | 1.01 | 1.06 | 0.03 | -0.08 | 0.01 | 0.821 | 0.682 | 172.84 | 13.3 |

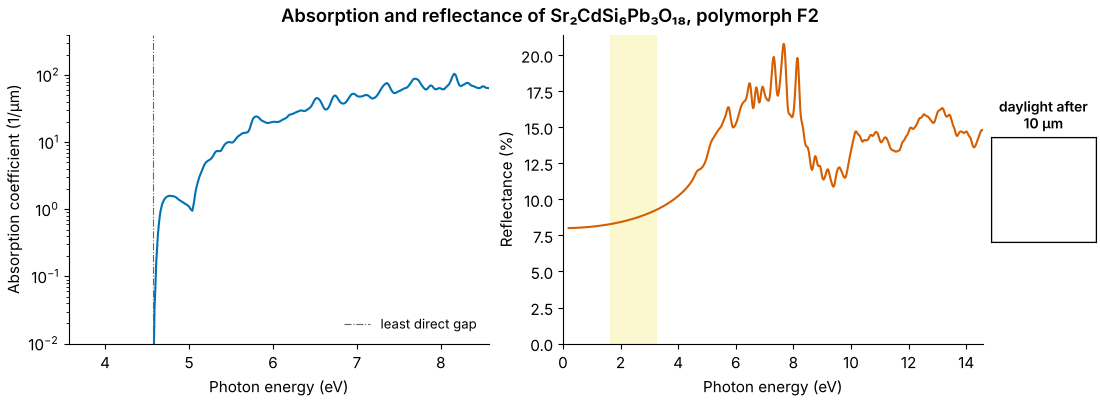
The absorption coefficient of the mean permittivity (left), and the reflectance face on as a mean over polarisations, smoothed by 0.05 eV (middle), moved up by 0.85 eV to HSE06's gap. Yellow marks the visible range. The square is the colour of daylight after 10 µm of the crystal, with no loss to reflection.

Daylight that has passed 10 µm of the crystal has the CIELAB coordinates L* 100, a* 0, b* 0, which is colourless. With no shift it has L* 100, a* 0, b* 0, which is colourless. Daylight and the eye are the CIE's standards, D65 and the observer of 1931.

These are the most prominent peaks of the mean ε₂ between bands below 15 eV, after smoothing by 0.1 eV. The shares are those of the transitions within 0.25 eV of each, by the shells on which they start and end.

| Energy (eV) | ε₂ | Largest shares |
| --- | --- | --- |
| 7.66 | 3.73 | O p → Pb p 40% and O p → O p 20% |
| 8.12 | 3.39 | O p → Pb p 39% and O p → O p 20% |
| 12.44 | 2.82 | O p → Sr d 29%, O p → O p 19% and O p → Pb p 9% |

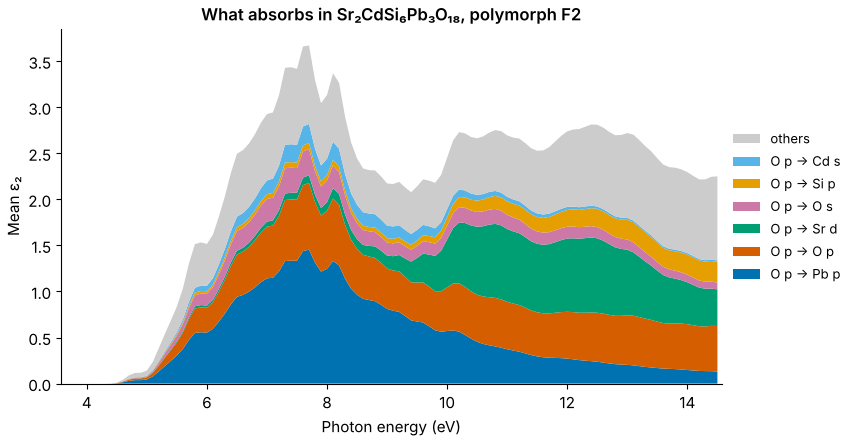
The mean ε₂, moved up by 0.85 eV to HSE06's gap, smoothed by 0.1 eV and split by the shells on which its transitions start and end. The shares are those at the coarser mesh's points, by the states' weights in the atoms' spheres.

#### Energy loss and films

A fast electron loses energy in proportion to −Im(1/ε), which peaks at a plasmon, where ε₁ passes through zero. A peak at which ε₁ stays far from zero comes from transitions between bands, and the main plasmon can lie above the range shown. Local fields, which are left out, move such peaks, and transitions above 30 eV count here only by their static part. The curve is highest near the end of its range, and isn't reliable there, since local fields can damp such a rise strongly and the calculated bands are running out.

A free-standing film of thickness d passes the share |(1 − r²) e^(iδ) / (1 − r² e^(2iδ))|² of the light, with r = (√ε − 1)/(√ε + 1) and δ = 2π √ε d/λ. The table gives it in %, for the mean permittivity.

| Wavelength (nm) | 50 nm | 200 nm | 1000 nm |
| --- | --- | --- | --- |
| 193 | 14.6 | 0.1 | 0.0 |
| 248 | 83.4 | 51.0 | 27.0 |
| 355 | 68.5 | 92.8 | 74.1 |
| 405 | 69.7 | 90.8 | 86.1 |
| 486 | 73.5 | 70.5 | 71.4 |
| 589 | 78.4 | 84.3 | 89.1 |
| 656 | 81.1 | 95.9 | 71.7 |
| 1064 | 91.0 | 78.2 | 74.9 |
| 1550 | 95.4 | 72.6 | 79.0 |
| 2500 | 98.1 | 81.1 | 73.4 |

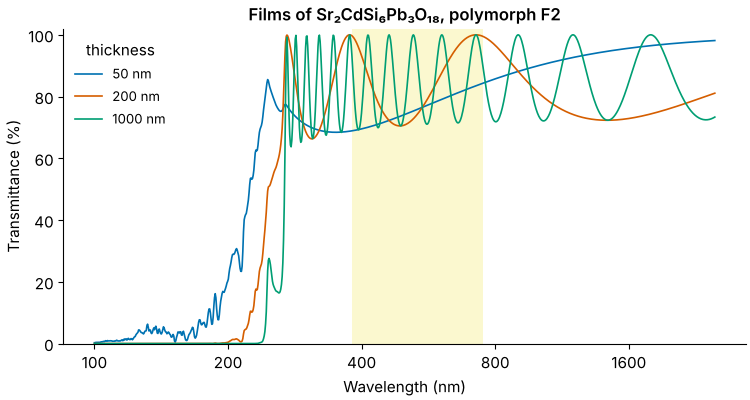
The transmittance of free-standing films of fine grains, with their interference fringes, moved up by 0.85 eV to HSE06's gap. Yellow marks the visible range.

#### Refractive index

Under the gap the principal indices are the roots of the tensor's eigenvalues, and the birefringence is the greatest less the least. The lattice's part, which lowers the index in the infrared, is left out.

| Wavelength (nm) | Least | Middle | Greatest | Mean | Birefringence |
| --- | --- | --- | --- | --- | --- |
| 355 | 1.881 | 1.885 | 1.914 | 1.893 | 0.034 |
| 405 | 1.852 | 1.857 | 1.884 | 1.864 | 0.032 |
| 486 | 1.827 | 1.832 | 1.857 | 1.838 | 0.030 |
| 589 | 1.810 | 1.815 | 1.839 | 1.821 | 0.029 |
| 656 | 1.804 | 1.809 | 1.832 | 1.815 | 0.028 |
| 1064 | 1.788 | 1.793 | 1.815 | 1.799 | 0.027 |
| 1550 | 1.783 | 1.788 | 1.810 | 1.794 | 0.027 |
| 2500 | 1.781 | 1.785 | 1.807 | 1.791 | 0.026 |
| 5000 | 1.779 | 1.784 | 1.806 | 1.790 | 0.026 |

The Abbe number is (n₅₈₉ − 1)/(n₄₈₆ − n₆₅₆) = 0.8215/0.02363 = 35. Infrared phonons and excitons, which are missing, would both lower it.

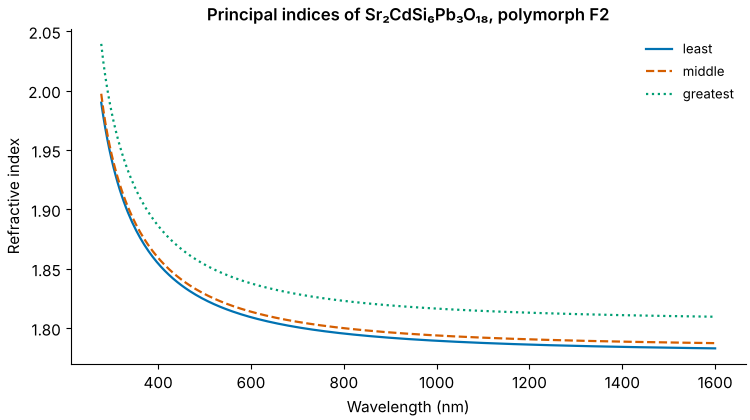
The three principal refractive indices where the crystal doesn't absorb by direct transitions, moved up by 0.85 eV to HSE06's gap. The lattice's part is left out.

Up to 3.43 eV the mean permittivity fits Sellmeier's form n² = 1.9493 + 1.2521 λ²/(λ² − 0.02951), with λ in µm, and misses by 1.5e-04 as a root mean square. From it come the group index, n − λ dn/dλ, and the dispersion of the group velocity, λ³/(2πc²) d²n/dλ². The lattice's part, which turns the dispersion negative in the infrared, is left out.

| Wavelength (nm) | Index | Group index | Dispersion (fs²/mm) |
| --- | --- | --- | --- |
| 405 | 1.864 | 2.044 | 487 |
| 486 | 1.839 | 1.950 | 336 |
| 589 | 1.821 | 1.891 | 243 |
| 656 | 1.815 | 1.869 | 207 |
| 1064 | 1.799 | 1.818 | 112 |
| 1550 | 1.794 | 1.802 | 73 |
| 2500 | 1.791 | 1.794 | 45 |

#### Excitons

The band structure's run gave the edges' curvatures along x, y and z, as inverse masses in units of the free electron's: -0.010, 0.220, 0.294 for holes and 0.157, 1.239, 0.756 for electrons. Their means are 0.168 and 0.717, so the reduced mass is μ = 1/(0.168 + 0.717) = 1.130. With the electronic permittivity ε = 3.20, the hydrogen model binds an exciton by 13.606 eV × μ/ε² = 1500 meV, at a radius of 0.529 Å × ε/μ = 1.5 Å. That radius is under 8 Å, the least at which the model is trusted here, so the number only says that the exciton is tightly bound.

#### Error bars

Each value was found again from the coarser mesh's spectrum, and with the gap raised by its own error bar. Its error bar is the root of the sum of the two changes' squares. That covers the sampling of the Brillouin zone alone. The last column has each value with r²SCAN+rVV10's own gap, and so shows how much it hangs on the functional. Neither covers excitons, local fields or the lattice's motion.

|  | Finer mesh | Coarser mesh | Gap raised by its error bar | ± | With no shift |
| --- | --- | --- | --- | --- | --- |
| Mean electronic permittivity after the shift | 3.201 | 3.202 | 3.198 | 0.003 | 3.402 |
| Least principal permittivity | 3.165 | 3.165 | 3.162 | 0.003 | 3.360 |
| Greatest principal permittivity | 3.259 | 3.259 | 3.256 | 0.003 | 3.469 |
| Mean index at 589 nm | 1.8215 | 1.8216 | 1.8205 | 0.0010 | 1.8904 |
| Birefringence at 589 nm without local fields | 0.0286 | 0.0284 | 0.0285 | 0.0002 | 0.0325 |
| Abbe number | 34.8 | 34.8 | 34.9 | 0.2 | 25.3 |
| Energy at which absorption first reaches 1 per µm (eV) | 4.665 | 4.706 | 4.678 | 0.043 | 3.833 |
| Absorption 0.5 eV above the least direct gap (1/µm) | 1.57 | 1.32 | 1.59 | 0.25 | 1.33 |
| Absorption 1 eV above the least direct gap (1/µm) | 11.68 | 11.64 | 11.74 | 0.07 | 9.88 |
| Reflectance at 589 nm (%) | 8.48 | 8.48 | 8.46 | 0.01 | 9.49 |

The error bar of HSE06's gaps is the 0.0142 eV between its two meshes, and covers the mesh alone.

#### Limits

The shift rests on HSE06. Another hybrid can give another gap, which the error bars don't cover.

The exciton's radius is too small for the hydrogen model, so its binding is only a rough size.

Local fields differ between the axes, so they can change the birefringence by far more than its error bar here. A self-consistent response to a field includes them, and this spectrum doesn't.



Further known sources of error: the limited number of empty bands.

## Carrier masses of Sr2CdSi6Pb3O18 (F2)

The bands are VASP's, in r²SCAN, with a Hubbard U where the polymorph has one.

The values are those of one ordering, F2-1, which stands for 99% of the polymorph at 300 K. The other orderings are left out, and so is the scattering by disorder.

### The bands

The cell, in Å, is the one relaxed in r²SCAN+rVV10, with 30 atoms. Tensors below are in its Cartesian frame, directions in square brackets are the nearest short multiples of its vectors, within 8°, and k-points are fractions of its reciprocal vectors.

```
    6.8925    -0.0070    -0.0127
    1.7396     6.6934    -0.0061
    3.3983     0.4464     8.9815
```

The density was found in r²SCAN without spin–orbit coupling, in VASP, with plane waves to 500 eV on a 4×4×3 mesh. rVV10, which serves the forces, is left out.

VASP printed these iterations, with the energy, its change and the residuals:

```
       N       E                     dE             d eps       ncg     rms          rms(c)
DAV:   1    -0.468851763158E+03   -0.46885E+03   -0.81888E+00 11016   0.231E+01    0.130E+01
DAV:   2    -0.468691489243E+03    0.16027E+00   -0.10557E+00 12088   0.862E+00    0.848E+00
DAV:   3    -0.468680673651E+03    0.10816E-01   -0.47536E-01 12464   0.552E+00    0.128E+00
DAV:   4    -0.468661378745E+03    0.19295E-01   -0.13108E-01 11192   0.291E+00    0.862E-01
DAV:   5    -0.468663360749E+03   -0.19820E-02   -0.54931E-02 12648   0.108E+00    0.291E-01
DAV:   6    -0.468661889207E+03    0.14715E-02   -0.77836E-03 12000   0.692E-01    0.229E-01
DAV:   7    -0.468661959723E+03   -0.70516E-04   -0.26989E-03 10952   0.241E-01    0.941E-02
DAV:   8    -0.468661866773E+03    0.92951E-04   -0.14905E-04  6216   0.133E-01    0.593E-02
DAV:   9    -0.468661914235E+03   -0.47463E-04   -0.10713E-03 11512   0.193E-01    0.597E-02
DAV:  10    -0.468661856211E+03    0.58025E-04   -0.10456E-04  5184   0.117E-01    0.300E-02
DAV:  11    -0.468661863551E+03   -0.73407E-05   -0.27695E-04  7808   0.726E-02    0.110E-02
DAV:  12    -0.468661862610E+03    0.94097E-06   -0.30664E-05  5096   0.518E-02
   1 F= -.46866186E+03 E0= -.46866186E+03  d E =-.514994E-40
```

Transport needs the bands' slopes within a few kT of each edge, which a uniform mesh smooths over where a valley is narrow. So the levels were found on an 8×6×6 mesh, and its spacing was then halved, up to three times, wherever a band bends sharply near an edge. That gave 256 distinct k-points, 148 of them on the uniform mesh. 7 valence and 3 conduction bands come within 1.2 eV of the edges, and BoltzTraP2 fitted each by a Fourier series that reaches 100 Å in real space. The density, the levels and the fit took 2336 s on 16 CPUs (Intel Xeon).

These are the levels in eV that VASP returned at the 160 k-points that come nearest to either edge, with the nearest first. V1 is the highest valence level and C1 the lowest conduction level.

| k | V3 | V2 | V1 | C1 | C2 | C3 |
| --- | --- | --- | --- | --- | --- | --- |
| (0, 0.5, 0.5) | 2.3879 | 2.6134 | 3.1657 | 6.9472 | 7.5140 | 8.3017 |
| (0.188, −0.417, −0.417) | 2.3965 | 2.6097 | 3.1655 | 6.9822 | 7.5650 | 7.9850 |
| (0.062, 0.5, 0.5) | 2.3878 | 2.6084 | 3.1650 | 6.9493 | 7.5176 | 8.2457 |
| (0.25, −0.417, −0.417) | 2.4024 | 2.5899 | 3.1648 | 6.9853 | 7.5559 | 7.9003 |
| (0.25, −0.417, −0.333) | 2.3894 | 2.6034 | 3.1645 | 6.9890 | 7.5857 | 7.8830 |
| (0.125, 0.5, −0.417) | 2.3780 | 2.6032 | 3.1643 | 6.9507 | 7.5375 | 8.1269 |
| (0.125, −0.417, −0.417) | 2.3887 | 2.6168 | 3.1641 | 6.9811 | 7.5558 | 8.1089 |
| (0.062, 0.5, −0.417) | 2.3828 | 2.6112 | 3.1638 | 6.9518 | 7.5284 | 8.2425 |
| (0.125, 0.5, 0.5) | 2.3877 | 2.5935 | 3.1631 | 6.9549 | 7.5247 | 8.1369 |
| (0.125, −0.417, 0.5) | 2.3968 | 2.6094 | 3.1630 | 6.9823 | 7.5500 | 8.1199 |
| (0.188, 0.5, −0.417) | 2.3743 | 2.5852 | 3.1630 | 6.9530 | 7.5419 | 8.0136 |
| (0.312, −0.417, −0.333) | 2.3922 | 2.5775 | 3.1630 | 6.9907 | 7.5425 | 7.8502 |
| (0.188, −0.417, −0.333) | 2.3863 | 2.6164 | 3.1628 | 6.9913 | 7.5894 | 7.9794 |
| (0.188, −0.417, 0.5) | 2.4082 | 2.5965 | 3.1626 | 6.9884 | 7.5537 | 8.0075 |
| (0.062, −0.417, 0.5) | 2.3838 | 2.6107 | 3.1624 | 6.9774 | 7.5438 | 8.2414 |
| (0, 0.5, 0.417) | 2.3876 | 2.6096 | 3.1619 | 6.9569 | 7.5243 | 8.3073 |
| (0.312, −0.417, −0.417) | 2.4069 | 2.5580 | 3.1618 | 6.9910 | 7.5103 | 7.8750 |
| (0.062, −0.417, −0.417) | 2.3798 | 2.6120 | 3.1611 | 6.9824 | 7.5483 | 8.2355 |
| (0.312, −0.417, −0.25) | 2.3817 | 2.5908 | 3.1611 | 6.9999 | 7.5775 | 7.8459 |
| (0.25, −0.417, 0.5) | 2.4171 | 2.5717 | 3.1609 | 6.9946 | 7.5357 | 7.9371 |
| (0.25, −0.333, −0.333) | 2.3928 | 2.6180 | 3.1607 | 7.0753 | 7.6417 | 7.8707 |
| (0, 0.417, 0.5) | 2.3704 | 2.6018 | 3.1606 | 6.9756 | 7.5436 | 8.3109 |
| (0.188, 0.5, −0.333) | 2.3619 | 2.5943 | 3.1604 | 6.9598 | 7.5724 | 8.0090 |
| (0.188, 0.5, 0.5) | 2.3882 | 2.5687 | 3.1602 | 6.9628 | 7.5237 | 8.0343 |
| (0.25, 0.5, −0.417) | 2.3737 | 2.5575 | 3.1602 | 6.9584 | 7.5252 | 7.9338 |
| (0.375, −0.333, −0.333) | 2.4043 | 2.5701 | 3.1601 | 7.0771 | 7.5080 | 7.8911 |
| (0.25, −0.417, −0.25) | 2.3805 | 2.6097 | 3.1599 | 7.0045 | 7.6195 | 7.8861 |
| (0.25, 0.5, −0.333) | 2.3589 | 2.5740 | 3.1597 | 6.9590 | 7.5600 | 7.9195 |
| (0.062, 0.5, 0.417) | 2.3920 | 2.5986 | 3.1591 | 6.9655 | 7.5264 | 8.2612 |
| (0.125, 0.5, −0.333) | 2.3695 | 2.6050 | 3.1590 | 6.9643 | 7.5662 | 8.1289 |
| (0.125, −0.417, −0.333) | 2.3819 | 2.6168 | 3.1587 | 6.9965 | 7.5792 | 8.1088 |
| (0.25, −0.333, 0.5) | 2.4136 | 2.5944 | 3.1585 | 7.0714 | 7.5995 | 7.9287 |
| (0.375, −0.417, −0.333) | 2.3960 | 2.5405 | 3.1584 | 6.9977 | 7.4762 | 7.8620 |
| (0.375, −0.417, −0.25) | 2.3860 | 2.5600 | 3.1583 | 7.0017 | 7.5102 | 7.8544 |
| (0.062, 0.417, 0.5) | 2.3573 | 2.5842 | 3.1579 | 6.9778 | 7.5484 | 8.2669 |
| (0.312, −0.417, 0.5) | 2.4228 | 2.5365 | 3.1579 | 7.0009 | 7.4881 | 7.9152 |
| (0.312, 0.5, −0.333) | 2.3636 | 2.5449 | 3.1572 | 6.9626 | 7.5170 | 7.8776 |
| (0, 0.417, −0.417) | 2.3693 | 2.5992 | 3.1570 | 6.9828 | 7.5595 | 8.3207 |
| (0, 0.417, 0.417) | 2.3702 | 2.5967 | 3.1569 | 6.9872 | 7.5480 | 8.3116 |
| (0.312, −0.417, −0.167) | 2.3765 | 2.5966 | 3.1566 | 7.0160 | 7.6049 | 7.8637 |
| (0.25, 0.5, 0.5) | 2.3900 | 2.5354 | 3.1565 | 6.9718 | 7.5005 | 7.9646 |
| (0.062, 0.417, −0.417) | 2.3517 | 2.5882 | 3.1565 | 6.9785 | 7.5648 | 8.2662 |
| (0.062, −0.417, 0.417) | 2.3871 | 2.6024 | 3.1565 | 6.9907 | 7.5584 | 8.2582 |
| (0.375, −0.417, −0.167) | 2.3799 | 2.5725 | 3.1564 | 7.0107 | 7.5406 | 7.8630 |
| (0.375, −0.333, −0.167) | 2.3911 | 2.5969 | 3.1561 | 7.0946 | 7.5616 | 7.8943 |
| (0.312, 0.5, −0.417) | 2.3776 | 2.5222 | 3.1561 | 6.9667 | 7.4805 | 7.8971 |
| (0.375, −0.333, 0.5) | 2.4309 | 2.5348 | 3.1560 | 7.0749 | 7.4734 | 7.9497 |
| (0.062, 0.5, −0.333) | 2.3784 | 2.6063 | 3.1558 | 6.9724 | 7.5575 | 8.2480 |
| (0.125, 0.5, 0.417) | 2.3960 | 2.5781 | 3.1558 | 6.9761 | 7.5288 | 8.1620 |
| (0.188, −0.417, −0.25) | 2.3802 | 2.6157 | 3.1553 | 7.0133 | 7.6236 | 7.9873 |
| (0.125, 0.417, −0.417) | 2.3358 | 2.5704 | 3.1551 | 6.9783 | 7.5694 | 8.1617 |
| (0.25, 0.5, −0.25) | 2.3494 | 2.5820 | 3.1551 | 6.9730 | 7.5979 | 7.9234 |
| (0.312, 0.5, −0.25) | 2.3545 | 2.5600 | 3.1551 | 6.9696 | 7.5559 | 7.8749 |
| (0.125, −0.333, 0.5) | 2.3714 | 2.6039 | 3.1549 | 7.0633 | 7.6215 | 8.1148 |
| (0.125, 0.417, 0.5) | 2.3463 | 2.5592 | 3.1545 | 6.9840 | 7.5508 | 8.1699 |
| (0.375, −0.417, −0.083) | 2.3775 | 2.5771 | 3.1532 | 7.0221 | 7.5579 | 7.8856 |
| (0.375, 0.5, −0.333) | 2.3759 | 2.5102 | 3.1531 | 6.9708 | 7.4589 | 7.8699 |
| (0.062, −0.417, −0.333) | 2.3759 | 2.6057 | 3.1530 | 7.0043 | 7.5728 | 8.2364 |
| (0.188, 0.417, −0.417) | 2.3250 | 2.5465 | 3.1529 | 6.9817 | 7.5627 | 8.0595 |
| (0.188, 0.5, −0.25) | 2.3544 | 2.5950 | 3.1529 | 6.9811 | 7.6098 | 8.0186 |
| (0.375, 0.5, −0.25) | 2.3696 | 2.5312 | 3.1529 | 6.9721 | 7.4969 | 7.8642 |
| (0.188, 0.5, 0.417) | 2.3996 | 2.5493 | 3.1527 | 6.9869 | 7.5199 | 8.0708 |
| (0.25, −0.417, −0.167) | 2.3775 | 2.6085 | 3.1526 | 7.0277 | 7.6476 | 7.9093 |
| (0.062, 0.417, 0.417) | 2.3611 | 2.5729 | 3.1523 | 6.9955 | 7.5515 | 8.2790 |
| (0.438, −0.417, −0.25) | 2.3921 | 2.5214 | 3.1523 | 7.0108 | 7.4524 | 7.8766 |
| (0.312, 0.5, 0.5) | 2.3934 | 2.4968 | 3.1522 | 6.9812 | 7.4549 | 7.9289 |
| (0.438, −0.417, −0.167) | 2.3872 | 2.5395 | 3.1521 | 7.0135 | 7.4855 | 7.8788 |
| (0, 0.5, 0.333) | 2.3868 | 2.5993 | 3.1517 | 6.9835 | 7.5531 | 8.3235 |
| (0.438, −0.417, −0.333) | 2.3995 | 2.4979 | 3.1516 | 7.0102 | 7.4201 | 7.8834 |
| (0.438, −0.417, −0.083) | 2.3842 | 2.5502 | 3.1512 | 7.0173 | 7.5099 | 7.8888 |
| (0.375, 0.5, −0.417) | 2.3857 | 2.4837 | 3.1511 | 6.9772 | 7.4256 | 7.8868 |
| (0.188, 0.417, 0.5) | 2.3395 | 2.5284 | 3.1509 | 6.9927 | 7.5393 | 8.0765 |
| (0.312, −0.417, −0.083) | 2.3763 | 2.5947 | 3.1509 | 7.0348 | 7.6151 | 7.9002 |
| (0.375, 0.5, −0.167) | 2.3664 | 2.5438 | 3.1508 | 6.9805 | 7.5291 | 7.8719 |
| (0.312, 0.5, −0.167) | 2.3508 | 2.5662 | 3.1503 | 6.9855 | 7.5858 | 7.8908 |
| (0.25, 0.417, −0.417) | 2.3236 | 2.5176 | 3.1502 | 6.9876 | 7.5339 | 7.9854 |
| (0.375, −0.167, −0.333) | 2.3919 | 2.5978 | 3.1496 | 7.3279 | 7.5477 | 8.0255 |
| (0.25, 0.5, 0.417) | 2.4024 | 2.5146 | 3.1496 | 6.9961 | 7.4904 | 8.0071 |
| (0.125, 0.417, −0.333) | 2.3267 | 2.5731 | 3.1494 | 6.9906 | 7.6023 | 8.1648 |
| (0.188, 0.417, −0.333) | 2.3126 | 2.5568 | 3.1494 | 6.9871 | 7.5979 | 8.0561 |
| (0.438, 0.5, −0.25) | 2.3864 | 2.5017 | 3.1493 | 6.9809 | 7.4467 | 7.8710 |
| (0.438, 0.5, −0.167) | 2.3850 | 2.5194 | 3.1492 | 6.9829 | 7.4808 | 7.8727 |
| (0.125, −0.333, −0.333) | 2.3599 | 2.6072 | 3.1487 | 7.0813 | 7.6411 | 8.1063 |
| (0.375, −0.333, 0) | 2.3956 | 2.5975 | 3.1487 | 7.1091 | 7.5816 | 7.9491 |
| (0.125, 0.5, −0.25) | 2.3646 | 2.5991 | 3.1487 | 6.9924 | 7.6056 | 8.1393 |
| (0.25, 0.417, −0.333) | 2.3117 | 2.5352 | 3.1487 | 6.9868 | 7.5722 | 7.9748 |
| (0, 0.333, 0.5) | 2.3249 | 2.5708 | 3.1486 | 7.0562 | 7.6205 | 8.3220 |
| (0.062, 0.417, −0.333) | 2.3463 | 2.5840 | 3.1485 | 6.9974 | 7.5974 | 8.2741 |
| (0.125, −0.417, −0.25) | 2.3780 | 2.6098 | 3.1483 | 7.0246 | 7.6166 | 8.1154 |
| (0.438, 0.5, −0.333) | 2.3889 | 2.4775 | 3.1483 | 6.9829 | 7.4108 | 7.8763 |
| (0.375, −0.167, 0.5) | 2.3941 | 2.5788 | 3.1482 | 7.2950 | 7.5185 | 8.1143 |
| (0.375, −0.333, 0.333) | 2.4369 | 2.5343 | 3.1481 | 7.0907 | 7.4874 | 8.0067 |
| (0.125, 0.417, 0.417) | 2.3542 | 2.5422 | 3.1479 | 7.0063 | 7.5495 | 8.1913 |
| (0.438, 0.5, −0.083) | 2.3843 | 2.5284 | 3.1479 | 6.9882 | 7.5029 | 7.8809 |
| (0.375, 0.5, 0.5) | 2.3968 | 2.4594 | 3.1478 | 6.9899 | 7.4044 | 7.9106 |
| (0.062, 0.5, 0.333) | 2.3942 | 2.5843 | 3.1477 | 6.9965 | 7.5522 | 8.2914 |
| (0.312, 0.417, −0.333) | 2.3292 | 2.5097 | 3.1476 | 6.9898 | 7.5233 | 7.9304 |
| (0.25, 0.5, −0.167) | 2.3466 | 2.5814 | 3.1475 | 6.9967 | 7.6276 | 7.9455 |
| (0.312, 0.417, −0.417) | 2.3350 | 2.4869 | 3.1474 | 6.9953 | 7.4848 | 7.9440 |
| (0.25, 0.417, 0.5) | 2.3392 | 2.4944 | 3.1473 | 7.0025 | 7.5062 | 8.0088 |
| (0.375, 0.5, −0.083) | 2.3658 | 2.5472 | 3.1471 | 6.9934 | 7.5452 | 7.8920 |
| (0.25, −0.333, −0.167) | 2.3877 | 2.6189 | 3.1469 | 7.1126 | 7.6941 | 7.9008 |
| (0.5, 0.167, 0.5) | 2.3934 | 2.5323 | 3.1469 | 7.2600 | 7.4785 | 8.1473 |
| (0.5, 0.5, 0) | 2.3930 | 2.5214 | 3.1469 | 6.9910 | 7.4929 | 7.8851 |
| (0, 0.417, 0.333) | 2.3687 | 2.5852 | 3.1469 | 7.0147 | 7.5727 | 8.3210 |
| (0, 0.417, −0.333) | 2.3677 | 2.5897 | 3.1468 | 7.0072 | 7.5914 | 8.3411 |
| (0.5, 0.417, −0.083) | 2.3859 | 2.5277 | 3.1468 | 7.0149 | 7.4960 | 7.9087 |
| (0.5, 0.333, 0.5) | 2.3955 | 2.4649 | 3.1467 | 7.0820 | 7.4013 | 7.9737 |
| (0.5, 0.5, 0.083) | 2.3929 | 2.5169 | 3.1467 | 6.9914 | 7.4826 | 7.8854 |
| (0.375, 0.417, −0.333) | 2.3540 | 2.4860 | 3.1465 | 6.9960 | 7.4679 | 7.9127 |
| (0.5, 0.333, −0.333) | 2.3882 | 2.4982 | 3.1463 | 7.0745 | 7.4412 | 7.9833 |
| (0.5, 0.417, 0) | 2.3875 | 2.5289 | 3.1463 | 7.0179 | 7.5007 | 7.9051 |
| (0.5, 0.333, 0.333) | 2.3873 | 2.4848 | 3.1460 | 7.0966 | 7.4143 | 7.9596 |
| (0.5, 0.5, 0.167) | 2.3926 | 2.5037 | 3.1460 | 6.9926 | 7.4553 | 7.8866 |
| (0.438, 0.5, 0) | 2.3841 | 2.5283 | 3.1460 | 6.9952 | 7.5056 | 7.8933 |
| (0.5, 0.167, 0.333) | 2.3775 | 2.5461 | 3.1456 | 7.2860 | 7.4989 | 8.1309 |
| (0.5, 0.333, −0.167) | 2.3816 | 2.5385 | 3.1454 | 7.0806 | 7.5025 | 7.9750 |
| (0.375, 0.417, −0.25) | 2.3549 | 2.5061 | 3.1454 | 6.9967 | 7.5068 | 7.9092 |
| (0.375, 0.417, −0.417) | 2.3528 | 2.4616 | 3.1452 | 7.0039 | 7.4324 | 7.9240 |
| (0.062, −0.417, 0.333) | 2.3892 | 2.5893 | 3.1451 | 7.0191 | 7.5872 | 8.2888 |
| (0.375, −0.333, 0.167) | 2.4139 | 2.5711 | 3.1448 | 7.1072 | 7.5411 | 8.0046 |
| (0.125, 0.5, 0.333) | 2.4004 | 2.5618 | 3.1446 | 7.0093 | 7.5479 | 8.2012 |
| (0.312, 0.417, −0.25) | 2.3268 | 2.5249 | 3.1444 | 6.9959 | 7.5638 | 7.9294 |
| (0.25, −0.417, −0.083) | 2.3801 | 2.6009 | 3.1443 | 7.0526 | 7.6584 | 7.9504 |
| (0.5, 0.333, 0.167) | 2.3793 | 2.5243 | 3.1442 | 7.1027 | 7.4716 | 7.9566 |
| (0.5, 0.333, 0) | 2.3781 | 2.5481 | 3.1441 | 7.0944 | 7.5203 | 7.9621 |
| (0.5, 0.5, 0.333) | 2.3915 | 2.4597 | 3.1441 | 6.9965 | 7.3861 | 7.8914 |
| (0.188, 0.417, 0.417) | 2.3510 | 2.5075 | 3.1441 | 7.0178 | 7.5317 | 8.1063 |
| (0.312, 0.5, −0.083) | 2.3518 | 2.5637 | 3.1441 | 7.0062 | 7.5964 | 7.9230 |
| (0.5, 0, 0.5) | 2.3750 | 2.5699 | 3.1436 | 7.3322 | 7.5324 | 8.2208 |
| (0.062, 0.5, −0.25) | 2.3758 | 2.5956 | 3.1432 | 7.0057 | 7.5990 | 8.2579 |
| (0.25, 0.417, −0.25) | 2.3070 | 2.5435 | 3.1431 | 6.9998 | 7.6124 | 7.9790 |
| (0.375, 0.5, 0) | 2.3671 | 2.5421 | 3.1430 | 7.0076 | 7.5398 | 7.9183 |
| (0.5, 0.5, 0.5) | 2.3921 | 2.4283 | 3.1430 | 6.9989 | 7.3538 | 7.8949 |
| (0.438, 0.417, −0.083) | 2.3791 | 2.5168 | 3.1430 | 7.0133 | 7.5128 | 7.9123 |
| (0.188, 0.5, −0.167) | 2.3531 | 2.5883 | 3.1426 | 7.0115 | 7.6439 | 8.0405 |
| (0.25, −0.333, 0.333) | 2.4331 | 2.5690 | 3.1423 | 7.1063 | 7.5946 | 8.0371 |
| (0.375, 0.417, −0.167) | 2.3554 | 2.5172 | 3.1422 | 7.0054 | 7.5385 | 7.9158 |
| (0.5, 0.167, −0.333) | 2.4141 | 2.5471 | 3.1418 | 7.2642 | 7.5041 | 8.1544 |
| (0.25, 0.5, 0.333) | 2.4040 | 2.5051 | 3.1416 | 7.0247 | 7.4969 | 8.0512 |
| (0.125, 0.333, 0.5) | 2.2868 | 2.5156 | 3.1414 | 7.0622 | 7.6154 | 8.2147 |
| (0.25, −0.167, 0.5) | 2.3414 | 2.5777 | 3.1413 | 7.3219 | 7.6611 | 8.0573 |
| (0.188, 0.417, −0.25) | 2.3071 | 2.5578 | 3.1413 | 7.0073 | 7.6374 | 8.0656 |
| (0.25, 0.417, 0.417) | 2.3524 | 2.4733 | 3.1411 | 7.0278 | 7.4942 | 8.0413 |
| (0.375, 0.5, 0.333) | 2.3878 | 2.4685 | 3.1405 | 7.0189 | 7.4130 | 7.9535 |
| (0.062, −0.417, −0.25) | 2.3731 | 2.5940 | 3.1404 | 7.0374 | 7.6129 | 8.2403 |
| (0.438, 0.417, 0) | 2.3803 | 2.5135 | 3.1403 | 7.0230 | 7.5108 | 7.9206 |
| (0.375, 0.333, −0.333) | 2.3467 | 2.4740 | 3.1402 | 7.0650 | 7.5009 | 7.9863 |
| (0.5, 0, 0.333) | 2.3909 | 2.5770 | 3.1393 | 7.3511 | 7.5630 | 8.1626 |
| (0.25, 0.5, −0.083) | 2.3497 | 2.5734 | 3.1391 | 7.0239 | 7.6384 | 7.9835 |
| (0.375, −0.167, −0.167) | 2.4030 | 2.6114 | 3.1390 | 7.3545 | 7.5948 | 8.0053 |
| (0.312, 0.417, −0.167) | 2.3273 | 2.5301 | 3.1386 | 7.0115 | 7.5942 | 7.9433 |
| (0.375, 0.333, 0.5) | 2.3303 | 2.4357 | 3.1385 | 7.0836 | 7.4436 | 8.0025 |
| (0.25, −0.167, −0.333) | 2.3466 | 2.5926 | 3.1384 | 7.3492 | 7.7073 | 7.9746 |
| (0.5, 0.167, 0.167) | 2.3828 | 2.5720 | 3.1384 | 7.3233 | 7.5358 | 8.0997 |
| (0.375, 0, 0.5) | 2.3451 | 2.5442 | 3.1382 | 7.3569 | 7.5936 | 8.2200 |
| (0.375, 0.5, 0.167) | 2.3730 | 2.5118 | 3.1380 | 7.0266 | 7.4791 | 7.9580 |
| (0, 0.5, 0.25) | 2.3858 | 2.5856 | 3.1379 | 7.0203 | 7.5944 | 8.3455 |
| (0.25, 0.333, 0.5) | 2.2848 | 2.4583 | 3.1371 | 7.0749 | 7.5492 | 8.0720 |
| (0.375, −0.167, 0.333) | 2.4145 | 2.5708 | 3.1368 | 7.2883 | 7.5368 | 8.1494 |

BoltzTraP2 returned 3.1658 eV for the valence band's top and 6.9474 eV for the conduction band's bottom. Their difference is a gap of 3.782 eV, against 3.719 eV in the run that relaxed the cell, which had rVV10 and other settings. A semilocal gap is too narrow, and a hybrid functional widens it by mixing in exact exchange. In separate runs in our DFT code, the dielectric-dependent hybrid of r²SCAN made this state's gap 2.077 eV wider than r²SCAN did, so for transport the two sides were moved that much further apart. That matters only for carriers that heat excites across it, and leaves the masses as they are.

A series can swing between its points, so 28 further k-points beside the edges were calculated and kept out of the fit:

| k | V1 calculated | V1 fitted | C1 calculated | C1 fitted |
| --- | --- | --- | --- | --- |
| (0.009, 0.495, −0.493) | 3.1656 | 3.1656 | 6.9474 | 6.9473 |
| (0.006, −0.474, 0.481) | 3.1649 | 3.1650 | 6.9506 | 6.9505 |
| (−0.024, −0.484, −0.453) | 3.1634 | 3.1634 | 6.9536 | 6.9536 |
| (−0.044, −0.432, 0.462) | 3.1606 | 3.1606 | 6.9664 | 6.9663 |
| (0.134, 0.495, −0.493) | 3.1628 | 3.1628 | 6.9549 | 6.9549 |
| (0.131, −0.474, 0.481) | 3.1626 | 3.1627 | 6.9613 | 6.9615 |
| (0.101, −0.484, −0.453) | 3.1655 | 3.1656 | 6.9503 | 6.9504 |
| (0.081, −0.432, 0.462) | 3.1616 | 3.1616 | 6.9742 | 6.9743 |
| (0.134, 0.495, −0.326) | 3.1583 | 3.1583 | 6.9653 | 6.9652 |
| (0.131, −0.474, −0.352) | 3.1620 | 3.1621 | 6.9631 | 6.9631 |
| (0.101, −0.484, −0.286) | 3.1526 | 3.1526 | 6.9847 | 6.9847 |
| (0.081, −0.432, −0.371) | 3.1600 | 3.1600 | 6.9809 | 6.9809 |
| (0.259, 0.495, −0.326) | 3.1588 | 3.1587 | 6.9599 | 6.9599 |
| (0.256, −0.474, −0.352) | 3.1623 | 3.1623 | 6.9607 | 6.9609 |
| (0.226, −0.484, −0.286) | 3.1590 | 3.1590 | 6.9683 | 6.9684 |
| (0.206, −0.432, −0.371) | 3.1652 | 3.1652 | 6.9753 | 6.9754 |
| (0.259, −0.338, −0.326) | 3.1613 | 3.1613 | 7.0697 | 7.0696 |
| (0.256, −0.307, −0.352) | 3.1592 | 3.1592 | 7.1091 | 7.1108 |
| (0.226, −0.317, −0.286) | 3.1537 | 3.1537 | 7.1079 | 7.1085 |
| (0.206, −0.265, −0.371) | 3.1504 | 3.1504 | 7.1731 | 7.1758 |
| (0.384, 0.495, −0.326) | 3.1522 | 3.1522 | 6.9722 | 6.9721 |
| (0.381, −0.474, −0.352) | 3.1541 | 3.1541 | 6.9752 | 6.9753 |
| (0.351, −0.484, −0.286) | 3.1561 | 3.1560 | 6.9691 | 6.9692 |
| (0.331, −0.432, −0.371) | 3.1609 | 3.1609 | 6.9826 | 6.9828 |
| (0.384, −0.338, −0.326) | 3.1595 | 3.1595 | 7.0725 | 7.0723 |
| (0.381, −0.307, −0.352) | 3.1593 | 3.1592 | 7.1100 | 7.1116 |
| (0.351, −0.317, −0.286) | 3.1602 | 3.1602 | 7.1018 | 7.1032 |
| (0.331, −0.265, −0.371) | 3.1584 | 3.1583 | 7.1698 | 7.1761 |

Over all the bands, weighted by how near each level is to its edge, the root mean square miss is 0.4 meV. The series doesn't overshoot the calculated edges.

### Valleys and band edges

A valley is a minimum of a band's distance from the gap. Minima with a barrier of under 15 meV between them count as one valley, which is placed at a point of symmetry if it holds one, and its depth is that of its lowest point. These lie within 0.3 eV of their edge. Copies are those that symmetry makes, less any that are joined in that way, and more copies or bands hold more carriers at the same energy.

| Carriers | k | Depth (eV) | Copies | Bands |
| --- | --- | --- | --- | --- |
| holes | (0, 0.5, 0.5) | 0.000 | 1 | 1 |
| electrons | (0, 0.5, 0.5) | 0.000 | 1 | 1 |

The highest valence band is 0.10 eV wide among the calculated points, and the lowest conduction band 0.58 eV.

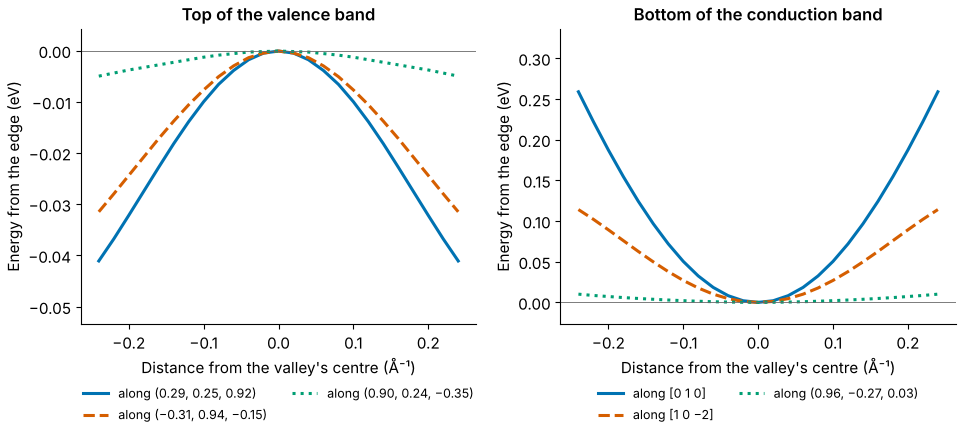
The interpolated bands of Sr2CdSi6Pb3O18 (F2) near each edge, in r²SCAN, along the three principal axes of that side's conductivity. Thick lines are the band at the edge, and thin ones any of the next three that come into view. The two panels have their own scales.

The band at the holes' edge, in eV from that edge, through k = (0, 0.5, 0.5):

| Distance (Å⁻¹) | Along (0.29, 0.25, 0.92) | Along (−0.31, 0.94, −0.15) | Along (0.90, 0.24, −0.35) |
| --- | --- | --- | --- |
| −0.24 | −0.0411 | −0.0315 | −0.0050 |
| −0.22 | −0.0368 | −0.0280 | −0.0044 |
| −0.20 | −0.0322 | −0.0244 | −0.0038 |
| −0.18 | −0.0275 | −0.0208 | −0.0033 |
| −0.16 | −0.0228 | −0.0172 | −0.0028 |
| −0.14 | −0.0182 | −0.0138 | −0.0023 |
| −0.12 | −0.0139 | −0.0106 | −0.0018 |
| −0.10 | −0.0100 | −0.0077 | −0.0013 |
| −0.08 | −0.0066 | −0.0051 | −0.0009 |
| −0.06 | −0.0039 | −0.0030 | −0.0006 |
| −0.04 | −0.0018 | −0.0014 | −0.0003 |
| −0.02 | −0.0005 | −0.0005 | −0.0002 |
| 0.00 | −0.0001 | −0.0001 | −0.0001 |
| 0.02 | −0.0005 | −0.0005 | −0.0002 |
| 0.04 | −0.0018 | −0.0014 | −0.0003 |
| 0.06 | −0.0039 | −0.0030 | −0.0006 |
| 0.08 | −0.0066 | −0.0051 | −0.0009 |
| 0.10 | −0.0100 | −0.0077 | −0.0013 |
| 0.12 | −0.0139 | −0.0106 | −0.0018 |
| 0.14 | −0.0182 | −0.0138 | −0.0023 |
| 0.16 | −0.0228 | −0.0172 | −0.0028 |
| 0.18 | −0.0275 | −0.0208 | −0.0033 |
| 0.20 | −0.0322 | −0.0244 | −0.0038 |
| 0.22 | −0.0368 | −0.0280 | −0.0044 |
| 0.24 | −0.0411 | −0.0315 | −0.0050 |

Its rise is its mean move away from the gap at ±0.04 Å⁻¹, and a parabola has m/mₑ = 3.81 eV Å² × k² over that rise. These masses are the fitted series' at this one point, and the next section's average over all the warm carriers.

| Along | Rise (meV) | Mass (mₑ) |
| --- | --- | --- |
| (0.29, 0.25, 0.92) | 1.70 | 3.6 |
| (−0.31, 0.94, −0.15) | 1.30 | 4.7 |
| (0.90, 0.24, −0.35) | 0.20 | flat |

The band at the electrons' edge, in eV from that edge, through k = (0, 0.5, 0.5):

| Distance (Å⁻¹) | Along [0 1 0] | Along [1 0 −2] | Along (0.96, −0.27, 0.03) |
| --- | --- | --- | --- |
| −0.24 | 0.2587 | 0.1139 | 0.0099 |
| −0.22 | 0.2220 | 0.1019 | 0.0083 |
| −0.20 | 0.1871 | 0.0890 | 0.0070 |
| −0.18 | 0.1544 | 0.0757 | 0.0057 |
| −0.16 | 0.1240 | 0.0624 | 0.0046 |
| −0.14 | 0.0964 | 0.0496 | 0.0036 |
| −0.12 | 0.0717 | 0.0376 | 0.0027 |
| −0.10 | 0.0502 | 0.0268 | 0.0019 |
| −0.08 | 0.0323 | 0.0175 | 0.0012 |
| −0.06 | 0.0182 | 0.0099 | 0.0006 |
| −0.04 | 0.0080 | 0.0044 | 0.0002 |
| −0.02 | 0.0018 | 0.0009 | −0.0001 |
| 0.00 | −0.0002 | −0.0002 | −0.0002 |
| 0.02 | 0.0018 | 0.0009 | −0.0001 |
| 0.04 | 0.0080 | 0.0044 | 0.0002 |
| 0.06 | 0.0182 | 0.0099 | 0.0006 |
| 0.08 | 0.0323 | 0.0175 | 0.0012 |
| 0.10 | 0.0502 | 0.0268 | 0.0019 |
| 0.12 | 0.0717 | 0.0376 | 0.0027 |
| 0.14 | 0.0964 | 0.0496 | 0.0036 |
| 0.16 | 0.1240 | 0.0624 | 0.0046 |
| 0.18 | 0.1544 | 0.0757 | 0.0057 |
| 0.20 | 0.1871 | 0.0890 | 0.0070 |
| 0.22 | 0.2220 | 0.1019 | 0.0083 |
| 0.24 | 0.2587 | 0.1139 | 0.0099 |

Its rises and masses are found in the same way.

| Along | Rise (meV) | Mass (mₑ) |
| --- | --- | --- |
| [0 1 0] | 8.20 | 0.74 |
| [1 0 −2] | 4.60 | 1.3 |
| (0.96, −0.27, 0.03) | 0.40 | 15 |

### Effective masses

The mass that counts for conduction averages over every valley and band that the carriers occupy. With one time τ between collisions, σ = ne²τ/m, so the calculated σ/τ and n give the tensor 1/m without any knowledge of τ.

For holes at 300 K, BoltzTraP2 returned these densities and conductivities, with σ/τ in 10¹⁶ S/(m s):

| Fermi level into the band (eV) | Holes per cm³ | xx | xy | xz | yy | yz | zz |
| --- | --- | --- | --- | --- | --- | --- | --- |
| −0.300 | 1.26×10¹⁶ | 0.0012 | −0.0001 | 0.0002 | 0.0015 | 0.0001 | 0.0019 |
| −0.280 | 2.73×10¹⁶ | 0.0027 | −0.0001 | 0.0005 | 0.0033 | 0.0003 | 0.0041 |
| −0.260 | 5.91×10¹⁶ | 0.0059 | −0.0002 | 0.0012 | 0.0072 | 0.0007 | 0.0088 |
| −0.240 | 1.28×10¹⁷ | 0.0127 | −0.0005 | 0.0025 | 0.0156 | 0.0014 | 0.0191 |
| −0.220 | 2.78×10¹⁷ | 0.0276 | −0.0011 | 0.0055 | 0.0337 | 0.0031 | 0.0414 |
| −0.200 | 6.02×10¹⁷ | 0.0597 | −0.0024 | 0.0119 | 0.0731 | 0.0067 | 0.0896 |
| −0.180 | 1.30×10¹⁸ | 0.1294 | −0.0053 | 0.0257 | 0.1583 | 0.0145 | 0.1942 |
| −0.160 | 2.83×10¹⁸ | 0.2804 | −0.0114 | 0.0557 | 0.3429 | 0.0313 | 0.4207 |
| −0.140 | 6.12×10¹⁸ | 0.6069 | −0.0247 | 0.1205 | 0.7420 | 0.0677 | 0.9104 |
| −0.120 | 1.32×10¹⁹ | 1.3116 | −0.0531 | 0.2606 | 1.6021 | 0.1462 | 1.9665 |
| −0.100 | 2.85×10¹⁹ | 2.8250 | −0.1136 | 0.5621 | 3.4435 | 0.3142 | 4.2299 |
| −0.080 | 6.13×10¹⁹ | 6.0397 | −0.2393 | 1.2049 | 7.3302 | 0.6686 | 9.0190 |

Between those rows, the 1.0×10¹⁷ holes per cm³ of a net doping of 10¹⁷ have this σ/τ, in the same unit:

```
    0.009925    -0.000405     0.001970
   -0.000405     0.012145     0.001109
    0.001970     0.001109     0.014897
```

Dividing by ne²/mₑ = 0.2818, also in that unit, gives 1/m in 1/mₑ:

```
    0.03522    -0.00144     0.00699
   -0.00144     0.04310     0.00393
    0.00699     0.00393     0.05286
```

Its principal masses are 18 along (0.29, 0.25, 0.92), 23 along (−0.31, 0.94, −0.15) and over 30 along (0.90, 0.24, −0.35). The conductivity mass of grains side by side is their harmonic mean, 22.9 mₑ. The Fermi level lies 0.246 eV from the edge, inside the gap, where one parabolic band of free electrons would hold 1.82×10¹⁵ per cm³. The density-of-states mass is therefore (1.00×10¹⁷/1.82×10¹⁵)^(2/3) = 14.5 mₑ.

With four different tenths of the k-points left out of the fit, though never the two at the edges, the conductivity mass is 22.87, 22.89, 22.90 and 22.88. Its largest change, 0.032 mₑ, is taken as the error from the sampling.

For electrons at 300 K, BoltzTraP2 returned these densities and conductivities, with σ/τ in 10¹⁶ S/(m s):

| Fermi level into the band (eV) | Electrons per cm³ | xx | xy | xz | yy | yz | zz |
| --- | --- | --- | --- | --- | --- | --- | --- |
| −0.240 | 1.36×10¹⁶ | 0.0051 | 0.0117 | 0.0003 | 0.0437 | 0.0021 | 0.0143 |
| −0.220 | 2.95×10¹⁶ | 0.0110 | 0.0255 | 0.0006 | 0.0946 | 0.0047 | 0.0310 |
| −0.200 | 6.39×10¹⁶ | 0.0237 | 0.0552 | 0.0013 | 0.2051 | 0.0101 | 0.0673 |
| −0.180 | 1.38×10¹⁷ | 0.0515 | 0.1196 | 0.0028 | 0.4445 | 0.0218 | 0.1457 |
| −0.160 | 3.00×10¹⁷ | 0.1115 | 0.2592 | 0.0060 | 0.9631 | 0.0473 | 0.3158 |
| −0.140 | 6.50×10¹⁷ | 0.2415 | 0.5614 | 0.0131 | 2.0860 | 0.1025 | 0.6837 |
| −0.120 | 1.41×10¹⁸ | 0.5225 | 1.2149 | 0.0282 | 4.5136 | 0.2215 | 1.4784 |
| −0.100 | 3.04×10¹⁸ | 1.1284 | 2.6235 | 0.0608 | 9.7463 | 0.4777 | 3.1878 |
| −0.080 | 6.53×10¹⁸ | 2.4266 | 5.6409 | 0.1303 | 20.9536 | 1.0238 | 6.8330 |
| −0.060 | 1.39×10¹⁹ | 5.1721 | 12.0204 | 0.2753 | 44.6386 | 2.1669 | 14.4649 |
| −0.040 | 2.92×10¹⁹ | 10.8290 | 25.1570 | 0.5668 | 93.3720 | 4.4714 | 29.8664 |
| −0.020 | 5.92×10¹⁹ | 21.9294 | 50.9139 | 1.1148 | 188.7800 | 8.8004 | 58.8747 |

Between those rows, the 1.0×10¹⁷ electrons per cm³ of a net doping of 10¹⁷ have this σ/τ, in the same unit:

```
    0.0372     0.0864     0.0020
    0.0864     0.3211     0.0158
    0.0020     0.0158     0.1053
```

Dividing by ne²/mₑ = 0.2818, also in that unit, gives 1/m in 1/mₑ:

```
    0.132     0.307     0.007
    0.307     1.140     0.056
    0.007     0.056     0.374
```

Its principal masses are 0.81 along [0 1 0], 2.7 along [−1 0 2] and 22 along (0.96, −0.27, 0.03). The conductivity mass of grains side by side is their harmonic mean, 1.82 mₑ. The Fermi level lies 0.188 eV from the edge, inside the gap, where one parabolic band of free electrons would hold 1.72×10¹⁶ per cm³. The density-of-states mass is therefore (1.00×10¹⁷/1.72×10¹⁶)^(2/3) = 3.24 mₑ.

With four different tenths of the k-points left out of the fit, though never the two at the edges, the conductivity mass is 1.823, 1.825, 1.823 and 1.825. Its largest change, 0.0017 mₑ, is taken as the error from the sampling. BoltzTraP2's four fits and sums, for both carriers, took 18 s on 4 CPUs (AMD EPYC).

Hotter carriers reach further from the edge, where a band is no longer a parabola and other valleys begin:

| Carriers | T (K) | Lightest | Middle | Heaviest | Conductivity mass | Density-of-states mass |
| --- | --- | --- | --- | --- | --- | --- |
| holes | 300 | 17.8 | 23.3 | over 30 | 22.9 | 14.5 |
| holes | 600 | over 30 | over 30 | over 30 | over 30 | 10.5 |
| holes | 900 | over 30 | over 30 | over 30 | over 30 | 8.07 |
| electrons | 300 | 0.814 | 2.70 | 21.9 | 1.82 | 3.24 |
| electrons | 600 | 0.886 | 4.51 | 28.2 | 2.16 | 3.13 |
| electrons | 900 | 0.970 | 6.48 | over 30 | 2.47 | 2.91 |

### The undoped crystal

A band holds carriers as N = 2(m kT/2πħ²)^(3/2) levels at its edge would, with m the density-of-states mass above. Heat then excites nᵢ = √(N_c N_v) exp(−E_g/2kT) of each kind. The gap is 3.782 + 2.077 = 5.859 eV, with the correction from the dielectric-dependent hybrid of r²SCAN, and is kept at its value for atoms at rest. Hybrids differ in how much exact exchange they mix in, and so in the gap. In the calculation of this polymorph's optics, HSE06 widens it by 4.569 − 3.718 = 0.851 eV. That would multiply nᵢ at 300 K by exp((2.077 − 0.851) eV/2kT), which is about 2.0×10¹⁰, and shows how uncertain nᵢ is.

| T (K) | N_c (per cm³) | N_v (per cm³) | E_g/2kT | nᵢ (per cm³) | Fermi level above the valence top (eV) |
| --- | --- | --- | --- | --- | --- |
| 300 | 1.46×10²⁰ | 1.38×10²¹ | 113.31 | 2.77×10⁻²⁹ | 2.958 |
| 600 | 3.93×10²⁰ | 2.41×10²¹ | 56.66 | 2.42×10⁻⁴ | 2.976 |
| 900 | 6.46×10²⁰ | 2.99×10²¹ | 37.77 | 54900 | 2.989 |

### The Hall effect

With one kind of carrier alone, a Hall measurement gives n/r in place of the carriers' density n. With one time between collisions, the factor r is 1 for a single parabolic band, and departs from it where bands are warped or where light and heavy carriers conduct together. The sums were taken on a mesh of 77×75×55. For each carrier, S is the sum of v²(−∂f/∂E) along an axis, in 1/mₑ, and A is that of the slopes times the band's curvature in the plane of two axes, in 1/mₑ². For a field along axis 3, r₃ = A₁₂/(S₁S₂), and likewise for the others. None is given where the carriers would have to move along an axis with a mass over 3, since they would hop. A time that changes with energy would raise r. The fit and these sums took 8 s on 16 CPUs (AMD EPYC).

For electrons, axes 1, 2 and 3 lie along [0 1 0], [1 0 −2] and (0.96, −0.27, 0.03).

| T (K) | Per cm³ | S₁ | S₂ | S₃ | A₂₃ | A₁₃ | A₁₂ | r₃ |
| --- | --- | --- | --- | --- | --- | --- | --- | --- |
| 300 | 10¹⁷ | 1.229 | 0.3702 | 0.04569 | 7.824×10⁻⁴ | 0.05318 | 0.4649 | 1.02 |
| 300 | 10¹⁹ | 1.228 | 0.3667 | 0.04566 | 4.637×10⁻⁴ | 0.05306 | 0.4600 | 1.02 |
| 300 | 10²⁰ | 1.215 | 0.3370 | 0.04528 | −0.002187 | 0.05186 | 0.4183 | 1.02 |
| 600 | 10¹⁷ | 1.128 | 0.2228 | 0.03553 | −0.005713 | 0.03666 | 0.2661 | 1.06 |
| 600 | 10¹⁹ | 1.127 | 0.2214 | 0.03543 | −0.005773 | 0.03650 | 0.2643 | 1.06 |
| 600 | 10²⁰ | 1.118 | 0.2092 | 0.03453 | −0.006262 | 0.03506 | 0.2479 | 1.06 |
| 900 | 10¹⁷ | 1.029 | 0.1559 | 0.03003 | −0.005200 | 0.02381 | 0.1769 | 1.11 |
| 900 | 10¹⁹ | 1.029 | 0.1551 | 0.02996 | −0.005206 | 0.02368 | 0.1758 | 1.11 |
| 900 | 10²⁰ | 1.020 | 0.1482 | 0.02936 | −0.005234 | 0.02247 | 0.1666 | 1.11 |

### Limits

A mass's error bar is its largest change when a tenth of the k-points is left out of the fit. That covers the sampling alone, and not the functional or the model. Along (0.96, −0.27, 0.03) the electrons' mass is over 3, so their motion that way would be by hopping, and band transport's values along it aren't to be believed. Spin–orbit coupling is left out of F2-1, though heavy elements make up much of a band edge in the run that relaxed the cell, so that side's mass is uncertain. No Boltzmann mobility is given for holes. The holes' conductivity mass is over 3 electron masses, so they would go only about an atomic spacing between collisions, and band transport doesn't describe them. No Boltzmann mobility is given for electrons. It would need the static permittivity and the elastic constants of this cell from DFT. Whether the crystal can be doped is a question for its defects.

## Thermoelectric transport in Sr2CdSi6Pb3O18 (F2)

The bands are VASP's, in r²SCAN, with a Hubbard U where the polymorph has one.

The values are those of one ordering, F2-1, which stands for 99% of the polymorph at 300 K. The other orderings are left out, and so is the scattering by disorder. The bands, and any rates of scattering, are those of the calculation of the carriers.

### From the bands alone

The Seebeck coefficient S is the mean entropy that a carrier takes with it, over its charge. It depends on how the time between collisions changes with energy, and not on its size, so with few carriers, all of one kind, the bands nearly settle it. Rigid bands are filled to each doping. Two simple models show how much it hangs on the scattering: one time for all carriers, and a rate in proportion to the density of states, as sound waves give. σ/τ is the conductivity for each second of that one time. A mean S is tr(σS)/tr σ, in which each direction counts by its conductivity, so off-diagonal terms can put it outside the three entries shown. The second model's rate can turn the sign of S, which is that model's doing and no prediction. Where heat excites about as many carriers as the doping gives, electrons and holes cancel in S, which then hangs on the gap and on the ratio of their times.

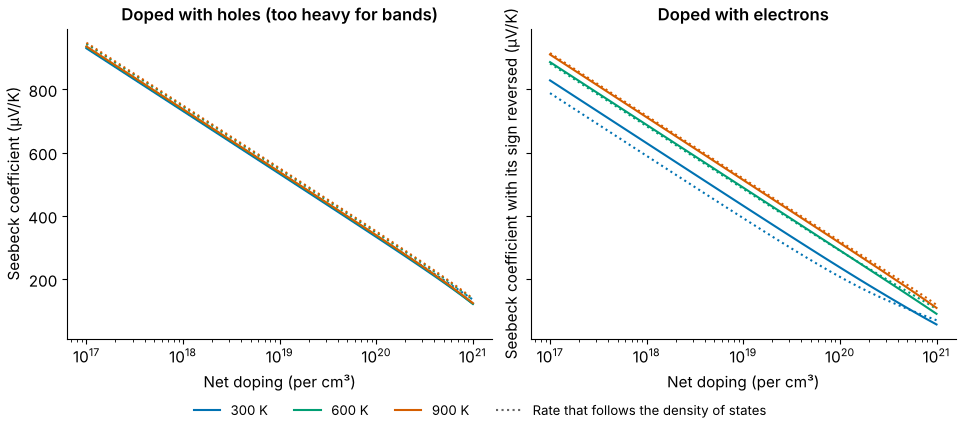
The Seebeck coefficient of Sr2CdSi6Pb3O18 (F2) from its bands alone, for grains side by side. Solid lines give every carrier the same time between collisions, and dotted ones a rate of scattering in proportion to the density of states. Where the carriers are too heavy for bands, the values are only formal.

With holes, which are too heavy for band transport, so that these are formal values, BoltzTraP2's sums give the following, with S in μV/K:

| T (K) | Net doping per cm³ | Fermi level into the band (eV) | S xx | S yy | S zz | Mean S | Mean S in the second model | σ/τ (S/(m s)) |
| --- | --- | --- | --- | --- | --- | --- | --- | --- |
| 300 | 10¹⁷ | −0.246 | +942 | +919 | +930 | +930 | +932 | 1.23×10¹⁴ |
| 300 | 3×10¹⁷ | −0.218 | +848 | +824 | +835 | +835 | +837 | 3.70×10¹⁴ |
| 300 | 10¹⁸ | −0.187 | +744 | +720 | +732 | +732 | +734 | 1.23×10¹⁵ |
| 300 | 3×10¹⁸ | −0.158 | +649 | +626 | +637 | +637 | +639 | 3.69×10¹⁵ |
| 300 | 10¹⁹ | −0.127 | +545 | +522 | +533 | +533 | +535 | 1.23×10¹⁶ |
| 300 | 3×10¹⁹ | −0.099 | +450 | +427 | +438 | +438 | +441 | 3.68×10¹⁶ |
| 300 | 10²⁰ | −0.067 | +345 | +322 | +334 | +334 | +337 | 1.21×10¹⁷ |
| 300 | 3×10²⁰ | −0.037 | +247 | +225 | +237 | +236 | +242 | 3.49×10¹⁷ |
| 300 | 10²¹ | 0.000 | +130 | +111 | +124 | +122 | +136 | 1.01×10¹⁸ |
| 600 | 10¹⁷ | −0.522 | +938 | +928 | +935 | +934 | +944 | 7.01×10¹³ |
| 600 | 3×10¹⁷ | −0.465 | +844 | +833 | +840 | +839 | +849 | 2.10×10¹⁴ |
| 600 | 10¹⁸ | −0.403 | +740 | +729 | +737 | +736 | +746 | 7.01×10¹⁴ |
| 600 | 3×10¹⁸ | −0.346 | +645 | +635 | +642 | +641 | +651 | 2.10×10¹⁵ |
| 600 | 10¹⁹ | −0.283 | +541 | +531 | +538 | +537 | +547 | 7.00×10¹⁵ |
| 600 | 3×10¹⁹ | −0.226 | +446 | +436 | +443 | +442 | +452 | 2.09×10¹⁶ |
| 600 | 10²⁰ | −0.163 | +341 | +331 | +338 | +337 | +348 | 6.89×10¹⁶ |
| 600 | 3×10²⁰ | −0.104 | +243 | +233 | +240 | +239 | +250 | 1.99×10¹⁷ |
| 600 | 10²¹ | −0.032 | +125 | +116 | +124 | +122 | +135 | 5.73×10¹⁷ |
| 900 | 10¹⁷ | −0.799 | +939 | +933 | +936 | +936 | +948 | 4.90×10¹³ |
| 900 | 3×10¹⁷ | −0.714 | +844 | +838 | +841 | +841 | +853 | 1.47×10¹⁴ |
| 900 | 10¹⁸ | −0.621 | +741 | +735 | +737 | +738 | +749 | 4.90×10¹⁴ |
| 900 | 3×10¹⁸ | −0.535 | +646 | +640 | +642 | +643 | +655 | 1.47×10¹⁵ |
| 900 | 10¹⁹ | −0.442 | +542 | +536 | +539 | +539 | +551 | 4.89×10¹⁵ |
| 900 | 3×10¹⁹ | −0.356 | +447 | +441 | +444 | +444 | +456 | 1.46×10¹⁶ |
| 900 | 10²⁰ | −0.262 | +342 | +336 | +339 | +339 | +351 | 4.81×10¹⁶ |
| 900 | 3×10²⁰ | −0.173 | +244 | +238 | +241 | +241 | +254 | 1.39×10¹⁷ |
| 900 | 10²¹ | −0.066 | +127 | +123 | +123 | +125 | +139 | 3.98×10¹⁷ |

With four different tenths of the k-points left out of the fit, the mean S at 300 K and 10¹⁹ holes per cm³ is +533.1, +533.1, +533.2 and +533.1.

With electrons, BoltzTraP2's sums give the following, with S in μV/K:

| T (K) | Net doping per cm³ | Fermi level into the band (eV) | S xx | S yy | S zz | Mean S | Mean S in the second model | σ/τ (S/(m s)) |
| --- | --- | --- | --- | --- | --- | --- | --- | --- |
| 300 | 10¹⁷ | −0.188 | −832 | −839 | −793 | −829 | −788 | 1.55×10¹⁵ |
| 300 | 3×10¹⁷ | −0.160 | −737 | −745 | −698 | −734 | −694 | 4.64×10¹⁵ |
| 300 | 10¹⁸ | −0.129 | −633 | −641 | −594 | −630 | −590 | 1.54×10¹⁶ |
| 300 | 3×10¹⁸ | −0.100 | −538 | −546 | −500 | −536 | −496 | 4.63×10¹⁶ |
| 300 | 10¹⁹ | −0.069 | −435 | −443 | −396 | −432 | −393 | 1.54×10¹⁷ |
| 300 | 3×10¹⁹ | −0.039 | −340 | −349 | −302 | −338 | −301 | 4.59×10¹⁷ |
| 300 | 10²⁰ | −0.004 | −235 | −249 | −200 | −237 | −208 | 1.50×10¹⁸ |
| 300 | 3×10²⁰ | +0.036 | −136 | −162 | −108 | −149 | −135 | 4.27×10¹⁸ |
| 300 | 10²¹ | +0.109 | −10 | −73 | −1 | −57 | −70 | 1.21×10¹⁹ |
| 600 | 10¹⁷ | −0.428 | −864 | −901 | −838 | −886 | −882 | 1.30×10¹⁵ |
| 600 | 3×10¹⁷ | −0.371 | −770 | −806 | −743 | −792 | −787 | 3.91×10¹⁵ |
| 600 | 10¹⁸ | −0.309 | −666 | −702 | −639 | −688 | −684 | 1.30×10¹⁶ |
| 600 | 3×10¹⁸ | −0.252 | −571 | −608 | −545 | −593 | −589 | 3.90×10¹⁶ |
| 600 | 10¹⁹ | −0.189 | −467 | −504 | −441 | −490 | −486 | 1.30×10¹⁷ |
| 600 | 3×10¹⁹ | −0.131 | −372 | −409 | −346 | −395 | −392 | 3.89×10¹⁷ |
| 600 | 10²⁰ | −0.066 | −267 | −305 | −241 | −291 | −290 | 1.28×10¹⁸ |
| 600 | 3×10²⁰ | +0.001 | −169 | −211 | −143 | −196 | −201 | 3.71×10¹⁸ |
| 600 | 10²¹ | +0.104 | −63 | −103 | −26 | −91 | −106 | 1.09×10¹⁹ |
| 900 | 10¹⁷ | −0.680 | −920 | −920 | −861 | −910 | −915 | 1.14×10¹⁵ |
| 900 | 3×10¹⁷ | −0.595 | −825 | −825 | −767 | −816 | −820 | 3.42×10¹⁵ |
| 900 | 10¹⁸ | −0.502 | −722 | −721 | −663 | −712 | −717 | 1.14×10¹⁶ |
| 900 | 3×10¹⁸ | −0.416 | −627 | −627 | −568 | −617 | −622 | 3.42×10¹⁶ |
| 900 | 10¹⁹ | −0.323 | −523 | −523 | −464 | −514 | −518 | 1.14×10¹⁷ |
| 900 | 3×10¹⁹ | −0.237 | −429 | −428 | −369 | −419 | −424 | 3.41×10¹⁷ |
| 900 | 10²⁰ | −0.140 | −326 | −324 | −264 | −314 | −320 | 1.12×10¹⁸ |
| 900 | 3×10²⁰ | −0.044 | −236 | −227 | −167 | −218 | −226 | 3.27×10¹⁸ |
| 900 | 10²¹ | +0.090 | −167 | −112 | −55 | −109 | −119 | 9.72×10¹⁸ |

With four different tenths of the k-points left out of the fit, the mean S at 300 K and 10¹⁹ electrons per cm³ is −432.2, −432.2, −432.2 and −432.2.

### Limits

The error bar on a Seebeck coefficient from the bands alone is its largest change when a tenth of the k-points is left out of the fit. That covers the sampling alone, and not the functional or the model. Along (0.96, −0.27, 0.03) the electrons' mass is over 3, so their motion that way would be by hopping, and band transport's values along it aren't to be believed. Spin–orbit coupling is left out of F2-1, though heavy elements make up much of a band edge in the run that relaxed the cell, so that side's mass is uncertain. No power factor is given for holes. The holes' conductivity mass is over 3 electron masses, so they would go only about an atomic spacing between collisions, and band transport doesn't describe them. No power factor is given for electrons. It would need the static permittivity and the elastic constants of this cell from DFT. The holes are so heavy that they may hop, and the Seebeck coefficient of a band then doesn't apply. The bands are taken as rigid, and as they are at 0 K. Whether the crystal can be doped so far, or survives these temperatures, isn't decided here.
